# Simulated properties of Mg5Zn8Sn5O4F28, polymorph F3

The nominal charges in Mg5Zn8Sn5O4F28 are Mg +2, Zn +2, Sn +2, O -2 and F -1. A structure search gave the polymorphs and their orderings their names. “The learned potential” is the interatomic potential of that search. Our DFT code, like VASP, is a plane-wave DFT code. These logs supplement a report on the compound, whose other calculations supply the inputs that aren't derived here.

F3-1, one ordering of polymorph F3, as relaxed in r²SCAN+rVV10 with no U, in fractional coordinates:
P1; a 6.500, b 9.936, c 10.304, α 70.6, β 89.7, γ 86.2
Mg 0.930 0.004 0.317
Mg 0.897 0.331 0.049
Mg 0.434 0.012 0.162
Mg 0.872 0.376 0.336
Mg 0.937 0.994 0.016
Zn 0.414 0.349 0.199
Zn 0.396 0.338 0.880
Zn 0.673 0.643 0.768
Zn 0.670 0.667 0.111
Zn 0.427 0.978 0.475
Zn 0.442 0.965 0.878
Zn 0.905 0.351 0.727
Zn 0.651 0.679 0.444
Sn 0.860 0.021 0.658
Sn 0.234 0.637 0.949
Sn 0.372 0.319 0.565
Sn 0.222 0.647 0.280
Sn 0.209 0.620 0.631
O 0.412 0.565 0.137
O 0.413 0.548 0.818
O 0.398 0.550 0.479
O 0.196 0.386 0.713
F 0.855 0.486 0.129
F 0.877 0.484 0.869
F 0.594 0.327 0.357
F 0.197 0.372 0.042
F 0.389 0.138 0.273
F 0.394 0.129 0.965
F 0.736 0.025 0.157
F 0.932 0.218 0.250
F 0.863 0.798 0.726
F 0.544 0.752 0.899
F 0.598 0.319 0.048
F 0.145 0.965 0.880
F 0.464 0.852 0.089
F 0.510 0.770 0.592
F 0.942 0.206 0.936
F 0.896 0.789 0.081
F 0.166 0.412 0.325
F 0.790 0.558 0.619
F 0.732 0.008 0.873
F 0.718 0.025 0.453
F 0.500 0.003 0.671
F 0.613 0.305 0.737
F 0.769 0.579 0.319
F 0.884 0.802 0.391
F 0.912 0.320 0.536
F 0.454 0.856 0.340
F 0.131 0.988 0.471
F 0.127 0.992 0.169
Mg has 6 F at 1.90–2.06 Å; Zn has 5 or 6 O/F at 1.92–2.25 Å (uncounted ones from 2.27); Sn has 3 or 4 O/F at 2.08–2.49 Å (uncounted ones from 2.52).
By those neighbours, the Mg polyhedra share corners and edges with one another and form chains; the Zn polyhedra share corners and edges with one another and form a three-dimensional network; the Sn polyhedra share corners and edges with one another and form isolated groups and chains. All the bonds between cations and anions together form a three-dimensional network.

A calculation below may use another cell or other axes, or relax the structure again.

## Charges and bonding of Mg5Zn8Sn5O4F28 in polymorph F3

Values are for ordering F3-1 (P1) alone. It stands for 100% of this polymorph's weight at 300 K, which includes any orderings that have no DFT of their own.

Bader's analysis divides space at the surfaces across which the electron density has no gradient, so that each nucleus has a basin. The basins were found in the density of all electrons, rebuilt from the projector-augmented waves, with the weights of Yu and Trinkle in critic2. The smooth valence density was then added up in them, since a grid can't resolve the cusps at the nuclei.

The cell has 50 atoms, and these vectors in Å, which fix the axes x, y and z and all fractional coordinates: a₁ = (6.4997, -0.0237, 0.0091); a₂ = (0.7030, 9.9113, -0.0111); a₃ = (0.0523, 3.4413, 9.7124). The density is that of r²SCAN+rVV10 in VASP at 600 eV, on a 3×2×2 mesh of k-points, and is tabulated on a grid of 120×180×180 points.

```
       N       E                     dE             d eps       ncg     rms          rms(c)
DAV:   1    -0.448208991712E+03   -0.44821E+03   -0.97538E+00  7568   0.297E+01    0.289E+00
DAV:   2    -0.448081254982E+03    0.12774E+00   -0.99253E-01  5760   0.242E+01    0.132E+00
DAV:   3    -0.448113591940E+03   -0.32337E-01   -0.58451E-01  7200   0.102E+01    0.818E-01
DAV:   4    -0.448129450629E+03   -0.15859E-01   -0.16110E-01  6488   0.439E+00    0.648E-01
DAV:   5    -0.448131040794E+03   -0.15902E-02   -0.25364E-02  5760   0.326E+00    0.300E-01
DAV:   6    -0.448131051853E+03   -0.11058E-04   -0.19946E-02  5872   0.250E+00    0.713E-02
DAV:   7    -0.448133525440E+03   -0.24736E-02   -0.25861E-02  7800   0.121E+00    0.120E-01
DAV:   8    -0.448133712094E+03   -0.18665E-03   -0.21839E-03  7016   0.421E-01    0.110E-01
DAV:   9    -0.448133742143E+03   -0.30049E-04   -0.29497E-04  6200   0.149E-01    0.115E-01
DAV:  10    -0.448133840519E+03   -0.98377E-04   -0.40619E-04  4160   0.802E-01    0.126E-01
DAV:  11    -0.448133723211E+03    0.11731E-03   -0.19485E-03  4784   0.173E+00    0.115E-01
DAV:  12    -0.448133695543E+03    0.27667E-04   -0.83436E-04  5592   0.767E-01    0.139E-01
DAV:  13    -0.448133601874E+03    0.93669E-04   -0.72879E-04  6504   0.228E-01    0.144E-01
DAV:  14    -0.448133596480E+03    0.53937E-05   -0.29243E-05  3024   0.857E-02
   1 F= -.44813360E+03 E0= -.44813360E+03  d E =-.351489E-12
```

This is critic2's table, with the atoms in order of atomic number. Volumes are in bohr³, each of 0.14818 Å³. The last column has the valence electrons in each basin, and the columns cp, ncp and mult, which label the sites, aren't used. Nor are Pop and Lap, the sums of the whole density and its Laplacian, which the cusps spoil.

```
* Integrated atomic properties
# Integrable properties 1 to 4
# Id   cp   ncp   Name  Z   mult     Volume            Pop             Lap          electrons
  1    1    1      O    8   --   8.38609028E+01  9.25225918E+00  3.73622876E-01  7.27255135E+00
  2    2    2      O    8   --   8.34403827E+01  9.27519569E+00  4.36459643E-01  7.28105324E+00
  3    3    3      O    8   --   9.21034996E+01  9.33591491E+00 -1.57842903E-01  7.30409477E+00
  4    4    4      O    8   --   8.85081074E+01  9.27211844E+00 -5.25061347E-01  7.29336915E+00
  5    5    5      F    9   --   8.62898722E+01  9.82907003E+00  9.42360466E-03  7.83944216E+00
  6    6    6      F    9   --   8.49856138E+01  9.80192116E+00  1.12455688E+00  7.81496781E+00
  7    7    7      F    9   --   8.88294301E+01  9.83658927E+00  5.38494515E-02  7.81848654E+00
  8    8    8      F    9   --   8.38122521E+01  9.80301343E+00  4.23041521E-02  7.81769577E+00
  9    9    9      F    9   --   9.03068433E+01  9.81951542E+00 -1.74673658E-01  7.79837408E+00
  10   10   10     F    9   --   8.82346482E+01  9.80659202E+00 -2.72381088E-01  7.79431354E+00
  11   11   11     F    9   --   9.28711624E+01  9.87277079E+00  1.58502780E-01  7.86683590E+00
  12   12   12     F    9   --   9.81148099E+01  9.94330406E+00  3.24540077E-01  7.86478577E+00
  13   13   13     F    9   --   9.54465314E+01  9.75144805E+00  1.57589483E-02  7.78258481E+00
  14   14   14     F    9   --   8.10149923E+01  9.78203579E+00  6.31297466E-01  7.79305797E+00
  15   15   15     F    9   --   8.65629298E+01  9.80021978E+00  3.67521385E-02  7.80957278E+00
  16   16   16     F    9   --   1.02070587E+02  9.79642625E+00 -1.25576828E+00  7.81764090E+00
  17   17   17     F    9   --   8.22975196E+01  9.82678989E+00  8.93385994E-01  7.81756151E+00
  18   18   18     F    9   --   7.93129414E+01  9.76817469E+00 -4.26346603E-02  7.79059175E+00
  19   19   19     F    9   --   9.36119368E+01  9.85394618E+00 -3.86756700E-01  7.83604292E+00
  20   20   20     F    9   --   9.45526266E+01  9.79649814E+00  1.99842510E-01  7.81335490E+00
  21   21   21     F    9   --   8.76967210E+01  9.84171283E+00  7.79162461E-02  7.83386383E+00
  22   22   22     F    9   --   8.11734175E+01  9.76067185E+00 -9.73913732E-02  7.78341853E+00
  23   23   23     F    9   --   8.38634827E+01  9.81161368E+00  1.09492717E+00  7.80080666E+00
  24   24   24     F    9   --   8.59417731E+01  9.78889622E+00 -4.63065705E-02  7.79784527E+00
  25   25   25     F    9   --   9.27254948E+01  9.79516870E+00  5.87972809E-01  7.79823006E+00
  26   26   26     F    9   --   8.75500431E+01  9.76957527E+00  8.93487489E-02  7.78647338E+00
  27   27   27     F    9   --   8.68469371E+01  9.79228962E+00 -6.02351491E-01  7.80938477E+00
  28   28   28     F    9   --   9.67996475E+01  9.82378589E+00 -1.89693401E-01  7.82207166E+00
  29   29   29     F    9   --   1.01587714E+02  9.82463403E+00  2.16606894E+00  7.84810912E+00
  30   30   30     F    9   --   8.33156935E+01  9.80753376E+00 -7.95182143E-01  7.81280498E+00
  31   31   31     F    9   --   1.03840472E+02  9.81170460E+00 -1.53661716E-01  7.81340102E+00
  32   32   32     F    9   --   9.43071299E+01  9.87108627E+00  2.45088606E-01  7.87035228E+00
  33   33   33     Mg   12  --   3.15477216E+01  1.01642808E+01 -1.72900164E-01  2.74341715E-01
  34   34   34     Mg   12  --   3.08962337E+01  1.01399318E+01  5.23526142E-01  2.80932132E-01
  35   35   35     Mg   12  --   3.06400769E+01  1.03781952E+01 -8.47056509E-01  2.81656659E-01
  36   36   36     Mg   12  --   3.15025042E+01  1.01256306E+01 -8.44104343E-02  2.80789142E-01
  37   37   37     Mg   12  --   3.13214347E+01  1.02160802E+01  5.98371356E-02  2.76148993E-01
  38   38   38     Zn   30  --   5.97645475E+01  2.85049901E+01 -1.93383745E-01  1.05260973E+01
  39   39   39     Zn   30  --   6.07038595E+01  2.74717979E+01 -1.87926578E-01  1.05521112E+01
  40   40   40     Zn   30  --   6.03926164E+01  2.81598549E+01  2.90956840E-01  1.05312699E+01
  41   41   41     Zn   30  --   6.27069713E+01  2.85016945E+01 -4.61258043E-02  1.05380805E+01
  42   42   42     Zn   30  --   6.38710327E+01  2.77969878E+01  1.85399388E+00  1.05001540E+01
  43   43   43     Zn   30  --   6.20508170E+01  3.12135848E+01 -2.71566153E+00  1.05049418E+01
  44   44   44     Zn   30  --   6.42174916E+01  2.87647670E+01 -4.06705903E+00  1.05441480E+01
  45   45   45     Zn   30  --   6.01685388E+01  2.97767334E+01  8.58525276E-01  1.05272467E+01
  46   46   46     Sn   50  --   1.41136742E+02  4.68459090E+01  6.34575352E-01  1.23550192E+01
  47   47   47     Sn   50  --   1.43754293E+02  4.71371077E+01  8.06138388E-01  1.25200879E+01
  48   48   48     Sn   50  --   1.48847677E+02  4.68485292E+01 -3.52690876E-01  1.24800720E+01
  49   49   49     Sn   50  --   1.37570097E+02  4.68394612E+01 -1.64694920E-01  1.24814538E+01
  50   50   50     Sn   50  --   1.42197072E+02  4.69728210E+01 -5.75571299E-02  1.25423096E+01
------------------------------------------------------------------------------------------------
  Sum                            4.22516584E+03  8.27780833E+02  1.10455395E-12  3.96000000E+02
```

critic2 took 14.4 s, reading the grids included, with 16 threads (AMD EPYC).

The basins hold 396.000 of the cell's 396 valence electrons, and fill 626.11 of its 626.10 Å³. An atom's charge is the valence count that the calculation gives it, less the electrons N in its basin. Its radius is that of a sphere of the basin's volume.

| Site | Atoms | Fractional position | Valence | N | Charge (e) | Volume (Å³) | Radius (Å) |
| --- | --- | --- | --- | --- | --- | --- | --- |
| Mg1 | 1 | 0.930 0.004 0.317 | 2 | 0.274 | +1.726 | 4.67 | 1.04 |
| Mg2 | 1 | 0.897 0.331 0.049 | 2 | 0.281 | +1.719 | 4.58 | 1.03 |
| Mg3 | 1 | 0.434 0.012 0.162 | 2 | 0.282 | +1.718 | 4.54 | 1.03 |
| Mg4 | 1 | 0.872 0.376 0.336 | 2 | 0.281 | +1.719 | 4.67 | 1.04 |
| Mg5 | 1 | 0.937 0.994 0.016 | 2 | 0.276 | +1.724 | 4.64 | 1.03 |
| Zn1 | 1 | 0.414 0.349 0.199 | 12 | 10.526 | +1.474 | 8.86 | 1.28 |
| Zn2 | 1 | 0.396 0.338 0.880 | 12 | 10.552 | +1.448 | 9.00 | 1.29 |
| Zn3 | 1 | 0.673 0.643 0.768 | 12 | 10.531 | +1.469 | 8.95 | 1.29 |
| Zn4 | 1 | 0.670 0.667 0.111 | 12 | 10.538 | +1.462 | 9.29 | 1.30 |
| Zn5 | 1 | 0.427 0.979 0.475 | 12 | 10.500 | +1.500 | 9.46 | 1.31 |
| Zn6 | 1 | 0.442 0.965 0.878 | 12 | 10.505 | +1.495 | 9.20 | 1.30 |
| Zn7 | 1 | 0.905 0.351 0.727 | 12 | 10.544 | +1.456 | 9.52 | 1.31 |
| Zn8 | 1 | 0.651 0.679 0.444 | 12 | 10.527 | +1.473 | 8.92 | 1.29 |
| Sn1 | 1 | 0.860 0.021 0.658 | 14 | 12.355 | +1.645 | 20.91 | 1.71 |
| Sn2 | 1 | 0.234 0.637 0.949 | 14 | 12.520 | +1.480 | 21.30 | 1.72 |
| Sn3 | 1 | 0.372 0.319 0.565 | 14 | 12.480 | +1.520 | 22.06 | 1.74 |
| Sn4 | 1 | 0.222 0.647 0.280 | 14 | 12.482 | +1.518 | 20.39 | 1.69 |
| Sn5 | 1 | 0.209 0.620 0.631 | 14 | 12.542 | +1.458 | 21.07 | 1.71 |
| O1 | 1 | 0.412 0.565 0.137 | 6 | 7.273 | -1.273 | 12.43 | 1.44 |
| O2 | 1 | 0.413 0.548 0.818 | 6 | 7.281 | -1.281 | 12.36 | 1.43 |
| O3 | 1 | 0.398 0.550 0.479 | 6 | 7.304 | -1.304 | 13.65 | 1.48 |
| O4 | 1 | 0.196 0.386 0.713 | 6 | 7.293 | -1.293 | 13.12 | 1.46 |
| F1 | 1 | 0.855 0.486 0.129 | 7 | 7.839 | -0.839 | 12.79 | 1.45 |
| F2 | 1 | 0.877 0.484 0.869 | 7 | 7.815 | -0.815 | 12.59 | 1.44 |
| F3 | 1 | 0.594 0.327 0.357 | 7 | 7.819 | -0.819 | 13.16 | 1.46 |
| F4 | 1 | 0.197 0.372 0.042 | 7 | 7.818 | -0.818 | 12.42 | 1.44 |
| F5 | 1 | 0.389 0.138 0.273 | 7 | 7.798 | -0.798 | 13.38 | 1.47 |
| F6 | 1 | 0.394 0.129 0.965 | 7 | 7.794 | -0.794 | 13.08 | 1.46 |
| F7 | 1 | 0.736 0.025 0.157 | 7 | 7.867 | -0.867 | 13.76 | 1.49 |
| F8 | 1 | 0.932 0.218 0.250 | 7 | 7.865 | -0.865 | 14.54 | 1.51 |
| F9 | 1 | 0.863 0.798 0.726 | 7 | 7.783 | -0.783 | 14.14 | 1.50 |
| F10 | 1 | 0.544 0.752 0.899 | 7 | 7.793 | -0.793 | 12.01 | 1.42 |
| F11 | 1 | 0.598 0.319 0.048 | 7 | 7.810 | -0.810 | 12.83 | 1.45 |
| F12 | 1 | 0.145 0.965 0.880 | 7 | 7.818 | -0.818 | 15.13 | 1.53 |
| F13 | 1 | 0.464 0.852 0.089 | 7 | 7.818 | -0.818 | 12.20 | 1.43 |
| F14 | 1 | 0.510 0.770 0.592 | 7 | 7.791 | -0.791 | 11.75 | 1.41 |
| F15 | 1 | 0.942 0.206 0.936 | 7 | 7.836 | -0.836 | 13.87 | 1.49 |
| F16 | 1 | 0.896 0.789 0.081 | 7 | 7.813 | -0.813 | 14.01 | 1.50 |
| F17 | 1 | 0.166 0.412 0.325 | 7 | 7.834 | -0.834 | 13.00 | 1.46 |
| F18 | 1 | 0.790 0.558 0.619 | 7 | 7.783 | -0.783 | 12.03 | 1.42 |
| F19 | 1 | 0.732 0.008 0.873 | 7 | 7.801 | -0.801 | 12.43 | 1.44 |
| F20 | 1 | 0.718 0.025 0.453 | 7 | 7.798 | -0.798 | 12.74 | 1.45 |
| F21 | 1 | 0.500 0.003 0.671 | 7 | 7.798 | -0.798 | 13.74 | 1.49 |
| F22 | 1 | 0.613 0.305 0.737 | 7 | 7.787 | -0.787 | 12.97 | 1.46 |
| F23 | 1 | 0.769 0.579 0.319 | 7 | 7.809 | -0.809 | 12.87 | 1.45 |
| F24 | 1 | 0.884 0.802 0.391 | 7 | 7.822 | -0.822 | 14.34 | 1.51 |
| F25 | 1 | 0.912 0.320 0.536 | 7 | 7.848 | -0.848 | 15.05 | 1.53 |
| F26 | 1 | 0.454 0.856 0.340 | 7 | 7.813 | -0.813 | 12.35 | 1.43 |
| F27 | 1 | 0.131 0.988 0.471 | 7 | 7.813 | -0.813 | 15.39 | 1.54 |
| F28 | 1 | 0.127 0.992 0.169 | 7 | 7.870 | -0.870 | 13.97 | 1.49 |

For an error bar the charges were found again in r²SCAN with lighter settings: 500 eV, a 2×1×1 mesh, a grid of 90×144×144 points and no rVV10.

```
* Integrated atomic properties
# Integrable properties 1 to 4
# Id   cp   ncp   Name  Z   mult     Volume            Pop             Lap          electrons
  1    1    1      O    8   --   8.38969684E+01  9.30503429E+00  9.84711402E-02  7.27589969E+00
  2    2    2      O    8   --   8.35129610E+01  9.34023296E+00  9.30877938E-02  7.28451809E+00
  3    3    3      O    8   --   9.21639096E+01  9.41309251E+00 -3.32816514E-01  7.30606194E+00
  4    4    4      O    8   --   8.81903683E+01  9.24988079E+00 -1.76307767E-01  7.29269162E+00
  5    5    5      F    9   --   8.62131283E+01  9.86703654E+00 -7.02227303E-01  7.83939586E+00
  6    6    6      F    9   --   8.48924487E+01  9.98410286E+00 -4.18432595E-01  7.81424956E+00
  7    7    7      F    9   --   8.87043912E+01  9.76041669E+00  1.90440029E-02  7.81751473E+00
  8    8    8      F    9   --   8.34022469E+01  9.80042084E+00  4.97756263E-01  7.81561929E+00
  9    9    9      F    9   --   9.02421416E+01  9.84734639E+00  9.78883313E-03  7.79854792E+00
  10   10   10     F    9   --   8.84132986E+01  9.74407036E+00 -2.41204347E-01  7.79635820E+00
  11   11   11     F    9   --   9.27465327E+01  9.84133470E+00  1.42505412E-01  7.86589253E+00
  12   12   12     F    9   --   9.80867040E+01  9.93388210E+00 -1.34071887E-01  7.86475254E+00
  13   13   13     F    9   --   9.52069123E+01  9.73251859E+00  9.77125240E-01  7.78170044E+00
  14   14   14     F    9   --   8.11637141E+01  9.76767792E+00  1.49998525E-01  7.79466964E+00
  15   15   15     F    9   --   8.63555131E+01  9.91599056E+00 -4.15516123E-02  7.80857216E+00
  16   16   16     F    9   --   1.01486928E+02  9.94166040E+00 -4.38874337E-01  7.81413860E+00
  17   17   17     F    9   --   8.24036902E+01  9.82743481E+00 -1.32827666E-02  7.81857997E+00
  18   18   18     F    9   --   7.93650222E+01  9.86930478E+00  2.15769093E-01  7.79134786E+00
  19   19   19     F    9   --   9.36272976E+01  9.82813638E+00 -6.93338767E-01  7.83656047E+00
  20   20   20     F    9   --   9.41679513E+01  9.73783102E+00 -1.20880372E-01  7.81167368E+00
  21   21   21     F    9   --   8.73490104E+01  9.92095930E+00 -1.16802748E+00  7.83264330E+00
  22   22   22     F    9   --   8.09749681E+01  9.86675237E+00  3.92985904E-01  7.78259649E+00
  23   23   23     F    9   --   8.37912419E+01  9.85084170E+00  5.19382594E-01  7.80057251E+00
  24   24   24     F    9   --   8.58457845E+01  9.73931398E+00  1.23141390E-01  7.79704978E+00
  25   25   25     F    9   --   9.28902781E+01  9.78960160E+00  5.42612429E-01  7.79919508E+00
  26   26   26     F    9   --   8.72474906E+01  9.92436752E+00 -7.48726337E-01  7.78388696E+00
  27   27   27     F    9   --   8.68424327E+01  9.81814951E+00  1.36134694E+00  7.80976182E+00
  28   28   28     F    9   --   9.66044086E+01  9.75391413E+00 -2.13104757E-01  7.82114099E+00
  29   29   29     F    9   --   1.01649662E+02  9.99542549E+00  4.16144181E-01  7.84733600E+00
  30   30   30     F    9   --   8.33294472E+01  9.93455271E+00  1.19540166E-01  7.81345521E+00
  31   31   31     F    9   --   1.03500693E+02  9.88585326E+00 -3.18732454E-01  7.81119565E+00
  32   32   32     F    9   --   9.41426296E+01  9.83404164E+00  7.89561524E-01  7.86917467E+00
  33   33   33     Mg   12  --   3.18325374E+01  1.00286645E+01 -1.00543063E-01  2.76378424E-01
  34   34   34     Mg   12  --   3.10369962E+01  1.02463784E+01  1.15574174E+00  2.81668098E-01
  35   35   35     Mg   12  --   3.07377030E+01  1.02920197E+01  5.96412657E-02  2.82044313E-01
  36   36   36     Mg   12  --   3.16456056E+01  1.00010954E+01  1.03891128E-01  2.81440382E-01
  37   37   37     Mg   12  --   3.16247459E+01  1.00399805E+01 -7.62925746E-03  2.78274561E-01
  38   38   38     Zn   30  --   6.00452771E+01  2.74122394E+01 -3.52241666E-02  1.05277002E+01
  39   39   39     Zn   30  --   6.09506177E+01  2.73034063E+01 -2.58229795E-01  1.05529248E+01
  40   40   40     Zn   30  --   6.03235525E+01  2.69999463E+01  4.33706851E-01  1.05289698E+01
  41   41   41     Zn   30  --   6.26818527E+01  2.93607633E+01 -2.34287459E-01  1.05373943E+01
  42   42   42     Zn   30  --   6.39652955E+01  2.70471853E+01  7.55789341E-02  1.04995952E+01
  43   43   43     Zn   30  --   6.21081007E+01  2.75242490E+01  3.19867217E-01  1.05038281E+01
  44   44   44     Zn   30  --   6.43951010E+01  2.70329134E+01  2.61910428E-01  1.05449392E+01
  45   45   45     Zn   30  --   6.01912346E+01  2.77083420E+01 -1.35072199E-01  1.05263575E+01
  46   46   46     Sn   50  --   1.41235920E+02  4.69023539E+01 -2.14721243E+00  1.23545347E+01
  47   47   47     Sn   50  --   1.43919742E+02  4.70546936E+01  2.59193447E-01  1.25191181E+01
  48   48   48     Sn   50  --   1.49218143E+02  4.65342993E+01 -2.36497664E-02  1.24833618E+01
  49   49   49     Sn   50  --   1.37748604E+02  4.90740952E+01 -2.61085062E-01  1.24801193E+01
  50   50   50     Sn   50  --   1.42283597E+02  5.09897567E+01 -1.76786343E-01  1.25427855E+01
  51    --   --    ??   --  --   4.56907218E-01  1.09820814E-03  1.62465929E-01  1.09808327E-03
  52    --   --    ??   --  --   2.28590504E-01  4.93868374E-04 -2.13581650E-01  4.93515114E-04
  53    --   --    ??   --  --   1.25544025E-01  2.19443120E-04  5.46221224E-02  2.19320943E-04
------------------------------------------------------------------------------------------------
  Sum                            4.22516584E+03  8.24575373E+02  3.14148013E-12  3.95999999E+02
```

critic2 took 6.1 s, reading the grids included, with 16 threads (AMD EPYC).

Then they were found with those settings in the hybrid HSE06.

```
       N       E                     dE             d eps       ncg     rms          rms(c)
DAV:   1    -0.289129887583E+03   -0.28913E+03   -0.63145E+00  1728   0.626E+01    0.115E+00
DAV:   2    -0.289290239992E+03   -0.16035E+00   -0.13387E+00  1728   0.876E+00    0.104E+00
DAV:   3    -0.289297746117E+03   -0.75061E-02   -0.48167E-02  1192   0.417E+00    0.776E-01
DAV:   4    -0.289305221357E+03   -0.74752E-02   -0.56277E-02  1456   0.154E+00    0.657E-01
DAV:   5    -0.289307121535E+03   -0.19002E-02   -0.36300E-03   776   0.978E-01    0.488E-01
DAV:   6    -0.289308147367E+03   -0.10258E-02   -0.23835E-03   664   0.493E-01    0.366E-01
DAV:   7    -0.289308747603E+03   -0.60024E-03   -0.10453E-03   576   0.513E-01    0.273E-01
DAV:   8    -0.289309110208E+03   -0.36260E-03   -0.97997E-04   552   0.413E-01    0.206E-01
DAV:   9    -0.289309348976E+03   -0.23877E-03   -0.84109E-04   528   0.475E-01    0.151E-01
DAV:  10    -0.289309520896E+03   -0.17192E-03   -0.84273E-04   528   0.389E-01    0.114E-01
DAV:  11    -0.289309652028E+03   -0.13113E-03   -0.74661E-04   528   0.450E-01    0.833E-02
DAV:  12    -0.289309757607E+03   -0.10558E-03   -0.69896E-04   504   0.356E-01    0.636E-02
DAV:  13    -0.289309844445E+03   -0.86838E-04   -0.61388E-04   504   0.408E-01    0.463E-02
DAV:  14    -0.289309917798E+03   -0.73353E-04   -0.56027E-04   480   0.320E-01
   1 F= -.28930992E+03 E0= -.28930992E+03  d E =-.847667E-14
```

```
* Integrated atomic properties
# Integrable properties 1 to 4
# Id   cp   ncp   Name  Z   mult     Volume            Pop             Lap          electrons
  1    1    1      O    8   --   8.45059404E+01  9.32303731E+00  1.00875641E-01  7.29353055E+00
  2    2    2      O    8   --   8.40534907E+01  9.35648821E+00  1.32691430E-01  7.30037155E+00
  3    3    3      O    8   --   9.28644961E+01  9.43256093E+00 -3.55251829E-01  7.32526927E+00
  4    4    4      O    8   --   8.88141814E+01  9.26598896E+00 -1.67465705E-01  7.30846908E+00
  5    5    5      F    9   --   8.64217960E+01  9.87101740E+00 -6.76578842E-01  7.84322144E+00
  6    6    6      F    9   --   8.52215340E+01  9.99196718E+00 -4.59721572E-01  7.82198914E+00
  7    7    7      F    9   --   8.89327854E+01  9.76770561E+00  2.16141915E-02  7.82463438E+00
  8    8    8      F    9   --   8.36821553E+01  9.80834428E+00  5.28235666E-01  7.82319436E+00
  9    9    9      F    9   --   9.04775366E+01  9.85309088E+00 -5.97985235E-02  7.80417985E+00
  10   10   10     F    9   --   8.86417214E+01  9.74943348E+00 -2.52288568E-01  7.80160767E+00
  11   11   11     F    9   --   9.26951955E+01  9.84030643E+00  1.31322308E-01  7.86461561E+00
  12   12   12     F    9   --   9.80442026E+01  9.93324500E+00 -1.36678708E-01  7.86391270E+00
  13   13   13     F    9   --   9.56540493E+01  9.74350983E+00  9.85934937E-01  7.79275605E+00
  14   14   14     F    9   --   8.16051689E+01  9.77857943E+00  1.57782755E-01  7.80551556E+00
  15   15   15     F    9   --   8.65849743E+01  9.92148400E+00 -4.62832903E-02  7.81384404E+00
  16   16   16     F    9   --   1.01971262E+02  9.95109295E+00 -4.50442288E-01  7.82379327E+00
  17   17   17     F    9   --   8.27004580E+01  9.83515628E+00  1.31091350E-02  7.82613103E+00
  18   18   18     F    9   --   7.97525686E+01  9.88046107E+00  1.94469206E-01  7.80244283E+00
  19   19   19     F    9   --   9.37855554E+01  9.83108357E+00 -6.97568618E-01  7.83940616E+00
  20   20   20     F    9   --   9.45148064E+01  9.74693656E+00 -1.09293098E-01  7.82060492E+00
  21   21   21     F    9   --   8.76493393E+01  9.92995218E+00 -1.31168109E+00  7.84146577E+00
  22   22   22     F    9   --   8.13582425E+01  9.87701458E+00  4.40827936E-01  7.79277852E+00
  23   23   23     F    9   --   8.39833036E+01  9.85828573E+00  5.01621653E-01  7.80800495E+00
  24   24   24     F    9   --   8.60569261E+01  9.74687115E+00  1.52788126E-01  7.80455415E+00
  25   25   25     F    9   --   9.35888079E+01  9.80350519E+00  5.56423324E-01  7.81334722E+00
  26   26   26     F    9   --   8.76884075E+01  9.93566788E+00 -7.48487275E-01  7.79519583E+00
  27   27   27     F    9   --   8.71603654E+01  9.82532714E+00  1.28784511E+00  7.81686209E+00
  28   28   28     F    9   --   9.69159759E+01  9.76210700E+00 -1.99252218E-01  7.82918596E+00
  29   29   29     F    9   --   1.02102443E+02  1.00053408E+01  4.32352959E-01  7.85738406E+00
  30   30   30     F    9   --   8.36303165E+01  9.94231391E+00  1.06298827E-01  7.82110142E+00
  31   31   31     F    9   --   1.03985002E+02  9.89442299E+00 -3.02233230E-01  7.81997808E+00
  32   32   32     F    9   --   9.41050581E+01  9.83378962E+00  7.80336931E-01  7.86864577E+00
  33   33   33     Mg   12  --   3.19035340E+01  1.00319844E+01 -9.74251745E-02  2.79221632E-01
  34   34   34     Mg   12  --   3.11017592E+01  1.02498386E+01  1.11653103E+00  2.84589432E-01
  35   35   35     Mg   12  --   3.08046296E+01  1.02955235E+01  5.27664803E-02  2.85042551E-01
  36   36   36     Mg   12  --   3.17025196E+01  1.00045352E+01  1.04083628E-01  2.84416077E-01
  37   37   37     Mg   12  --   3.16929241E+01  1.00433458E+01 -2.38343134E-03  2.81177897E-01
  38   38   38     Zn   30  --   5.92404721E+01  2.73942185E+01 -8.78004401E-03  1.05099379E+01
  39   39   39     Zn   30  --   6.01443082E+01  2.72863685E+01 -2.43887083E-01  1.05361841E+01
  40   40   40     Zn   30  --   5.95024444E+01  2.69835593E+01  4.32936048E-01  1.05129399E+01
  41   41   41     Zn   30  --   6.17667780E+01  2.93419854E+01 -2.41733743E-01  1.05190023E+01
  42   42   42     Zn   30  --   6.28628233E+01  2.70250472E+01  2.65309400E-02  1.04780294E+01
  43   43   43     Zn   30  --   6.10786666E+01  2.75034510E+01  3.32341947E-01  1.04835530E+01
  44   44   44     Zn   30  --   6.34066590E+01  2.70130954E+01  3.41681858E-01  1.05254814E+01
  45   45   45     Zn   30  --   5.93837345E+01  2.76906646E+01 -1.85987625E-01  1.05089901E+01
  46   46   46     Sn   50  --   1.40299530E+02  4.68718240E+01 -2.26160780E+00  1.23249632E+01
  47   47   47     Sn   50  --   1.43290270E+02  4.70281403E+01  2.38793723E-01  1.24931430E+01
  48   48   48     Sn   50  --   1.48687876E+02  4.65087883E+01  1.45307012E-01  1.24587018E+01
  49   49   49     Sn   50  --   1.36819308E+02  4.90415073E+01 -2.57234044E-02  1.24478921E+01
  50   50   50     Sn   50  --   1.41589889E+02  5.09637983E+01 -2.46632871E-01  1.25171751E+01
  51    --   --    ??   --  --   4.56161094E-01  1.02221151E-03  1.58176151E-01  1.02663238E-03
  52    --   --    ??   --  --   2.14406601E-01  4.31906924E-04 -2.40018158E-01  4.35239831E-04
  53    --   --    ??   --  --   6.90827307E-02  1.01639270E-04  5.35252340E-02  1.02426045E-04
------------------------------------------------------------------------------------------------
  Sum                            4.22516584E+03  8.24575319E+02 -2.49347765E-12  3.95999999E+02
```

The error bar is the root of the sum of the squares of the two changes in each element's mean. It covers the settings and the choice between these two functionals, and not the choice of how to divide space.

| Element | First run (e) | Lighter settings (e) | HSE06 (e) | ± |
| --- | --- | --- | --- | --- |
| Mg | +1.721 | +1.720 | +1.717 | 0.003 |
| Zn | +1.472 | +1.472 | +1.491 | 0.018 |
| Sn | +1.524 | +1.524 | +1.552 | 0.028 |
| O | -1.288 | -1.290 | -1.307 | 0.017 |
| F | -0.816 | -0.816 | -0.823 | 0.007 |

Hirshfeld's rule divides space otherwise. It shares the density at each point among the atoms in proportion to their free, neutral densities, and usually gives smaller charges. Here it was applied to the smooth valence density of the first run.

```
* Integrated atomic properties
# Integrable properties 1 to 4
# Id   cp   ncp   Name  Z   mult     Volume            Pop             Lap          electrons
  1    1    1      O    8   --   5.22425042E+01  8.32304708E+00 -2.29899860E+00  6.33821777E+00
  2    2    2      O    8   --   5.18010219E+01  8.34023716E+00 -2.29695342E+00  6.34089506E+00
  3    3    3      O    8   --   5.52946583E+01  8.38273877E+00 -2.46087648E+00  6.34575754E+00
  4    4    4      O    8   --   5.33497209E+01  8.32923806E+00 -2.32522461E+00  6.34517750E+00
  5    5    5      F    9   --   5.58872063E+01  9.20335022E+00 -2.42791762E+00  7.20380712E+00
  6    6    6      F    9   --   5.61011321E+01  9.21327795E+00 -2.29926354E+00  7.21908801E+00
  7    7    7      F    9   --   5.81904510E+01  9.24758131E+00 -2.27402255E+00  7.22017854E+00
  8    8    8      F    9   --   5.41924397E+01  9.17901833E+00 -2.47073573E+00  7.18731802E+00
  9    9    9      F    9   --   5.83448808E+01  9.23210227E+00 -2.28288514E+00  7.20404531E+00
  10   10   10     F    9   --   5.72389852E+01  9.21409242E+00 -2.30185162E+00  7.19498767E+00
  11   11   11     F    9   --   5.74103446E+01  9.20468542E+00 -2.57089912E+00  7.18592083E+00
  12   12   12     F    9   --   5.94273092E+01  9.28189155E+00 -2.54436504E+00  7.19165735E+00
  13   13   13     F    9   --   6.27415585E+01  9.20031981E+00 -2.17544385E+00  7.22818644E+00
  14   14   14     F    9   --   5.39540184E+01  9.19509341E+00 -2.34609565E+00  7.20348174E+00
  15   15   15     F    9   --   5.62754223E+01  9.20229783E+00 -2.32795205E+00  7.20416427E+00
  16   16   16     F    9   --   6.33964651E+01  9.21974597E+00 -2.19700452E+00  7.23532319E+00
  17   17   17     F    9   --   5.43903752E+01  9.22642960E+00 -2.36922873E+00  7.21010619E+00
  18   18   18     F    9   --   5.37136178E+01  9.19201276E+00 -2.30811134E+00  7.21181349E+00
  19   19   19     F    9   --   5.91225970E+01  9.23380684E+00 -2.39484705E+00  7.20544386E+00
  20   20   20     F    9   --   6.11318776E+01  9.22508211E+00 -2.19897691E+00  7.23485999E+00
  21   21   21     F    9   --   5.55861191E+01  9.20738859E+00 -2.52329561E+00  7.19180048E+00
  22   22   22     F    9   --   5.49555887E+01  9.19696595E+00 -2.23118217E+00  7.21707093E+00
  23   23   23     F    9   --   5.60373017E+01  9.21627481E+00 -2.34506356E+00  7.19755149E+00
  24   24   24     F    9   --   5.64058396E+01  9.18650959E+00 -2.37908567E+00  7.18856018E+00
  25   25   25     F    9   --   6.06886290E+01  9.24251432E+00 -2.17860028E+00  7.24317797E+00
  26   26   26     F    9   --   5.80121264E+01  9.20180056E+00 -2.23232329E+00  7.21611889E+00
  27   27   27     F    9   --   5.63961594E+01  9.19585607E+00 -2.32309443E+00  7.20711048E+00
  28   28   28     F    9   --   6.26877211E+01  9.26415468E+00 -2.14102739E+00  7.25490568E+00
  29   29   29     F    9   --   6.28464112E+01  9.24811324E+00 -2.21002189E+00  7.26486329E+00
  30   30   30     F    9   --   5.48701849E+01  9.20763496E+00 -2.36158736E+00  7.20571616E+00
  31   31   31     F    9   --   6.37446611E+01  9.23071634E+00 -2.22148622E+00  7.22653377E+00
  32   32   32     F    9   --   5.73445396E+01  9.19454811E+00 -2.60095455E+00  7.18096130E+00
  33   33   33     Mg   12  --   1.13226278E+02  1.15761106E+01  5.42604741E+00  1.71790624E+00
  34   34   34     Mg   12  --   1.05596321E+02  1.15680111E+01  5.50319641E+00  1.74494421E+00
  35   35   35     Mg   12  --   1.04743986E+02  1.18080534E+01  5.55719571E+00  1.74942665E+00
  36   36   36     Mg   12  --   1.12897604E+02  1.15503499E+01  5.37129382E+00  1.74304548E+00
  37   37   37     Mg   12  --   1.11715179E+02  1.16367800E+01  5.46244239E+00  1.73001877E+00
  38   38   38     Zn   30  --   1.05289272E+02  2.95105512E+01  3.45968902E+00  1.15338048E+01
  39   39   39     Zn   30  --   1.05589194E+02  2.84728031E+01  3.23092136E+00  1.15565369E+01
  40   40   40     Zn   30  --   1.06988133E+02  2.91925345E+01  3.56182482E+00  1.15687146E+01
  41   41   41     Zn   30  --   1.08232288E+02  2.94978731E+01  3.38286529E+00  1.15369086E+01
  42   42   42     Zn   30  --   1.16794329E+02  2.88000405E+01  3.67713541E+00  1.15054882E+01
  43   43   43     Zn   30  --   1.12765657E+02  3.22312270E+01  3.70123397E+00  1.15249106E+01
  44   44   44     Zn   30  --   1.10931552E+02  2.97584518E+01  3.32355165E+00  1.15409489E+01
  45   45   45     Zn   30  --   1.07109398E+02  3.08038673E+01  3.56756406E+00  1.15587808E+01
  46   46   46     Sn   50  --   2.06938975E+02  4.79553587E+01  4.63462395E+00  1.34662540E+01
  47   47   47     Sn   50  --   1.89223626E+02  4.81805399E+01  3.71131935E+00  1.35667153E+01
  48   48   48     Sn   50  --   2.00528374E+02  4.79184210E+01  3.82050346E+00  1.35535612E+01
  49   49   49     Sn   50  --   1.85468019E+02  4.78478845E+01  3.65546812E+00  1.34899432E+01
  50   50   50     Sn   50  --   1.87345790E+02  4.80334489E+01  3.57249976E+00  1.36072907E+01
------------------------------------------------------------------------------------------------
  Sum                            4.22516584E+03  8.27780833E+02  5.29483124E-11  3.96000000E+02
```

critic2 took 27.3 s, reading the grids included, with 16 threads (AMD EPYC).

| Element | Valence | Mean N | Hirshfeld charge (e) | Bader charge (e) |
| --- | --- | --- | --- | --- |
| Mg | 2 | 1.737 | +0.263 | +1.721 |
| Zn | 12 | 11.541 | +0.459 | +1.472 |
| Sn | 14 | 13.537 | +0.463 | +1.524 |
| O | 6 | 6.343 | -0.343 | -1.288 |
| F | 7 | 7.212 | -0.212 | -0.816 |

The nominal charges are oxidation states that were assumed with the composition, and not calculated, so they need not be this structure's. Against them the mean Bader charges are Mg +1.72 for +2 (86%), Zn +1.47 for +2 (74%), Sn +1.52 for +2 (76%), O -1.29 for -2 (64%) and F -0.82 for -1 (82%).

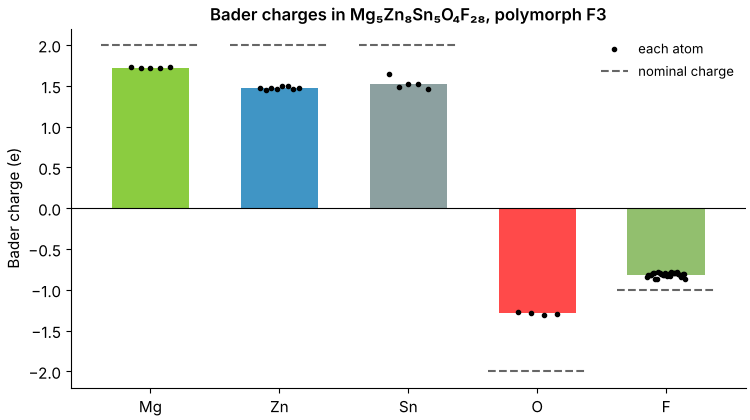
The Bader charge of each atom (dots) and each element's mean (bars), with the assumed nominal charges (dashed).

Neighbours are pairs with no third atom in the sphere that they span, and within 1.2 times either atom's nearest distance, with each distance scaled by the two covalent radii. A contact with under a fifth of the density of the densest one between the same elements is left out, as is one whose line dips twice. Along each pair's straight line the density of all electrons was interpolated, and its least value found. That lies close to the bond critical point of an unbent bond. It is low where closed shells touch, and higher where electrons are shared. Its place divides the distance into two radii.

| Pair | Distance (Å) | In the cell | Least density (e/Å³) | First radius (Å) | Second radius (Å) |
| --- | --- | --- | --- | --- | --- |
| Zn7–O4 | 1.939 | 1 | 0.649 | 0.95 | 0.99 |
| Zn3–O2 | 1.970 | 1 | 0.601 | 0.97 | 1.00 |
| Zn2–O2 | 1.981 | 1 | 0.587 | 0.97 | 1.01 |
| Zn4–O1 | 1.989 | 1 | 0.578 | 0.97 | 1.01 |
| Zn1–O1 | 2.018 | 1 | 0.541 | 0.99 | 1.03 |
| Zn2–O4 | 2.070 | 1 | 0.479 | 1.01 | 1.06 |
| Zn8–O3 | 2.112 | 1 | 0.430 | 1.03 | 1.08 |
| Sn2–O2 | 2.142 | 1 | 0.573 | 1.09 | 1.05 |
| Sn2–O1 | 2.150 | 1 | 0.563 | 1.10 | 1.05 |
| Sn3–O4 | 2.151 | 1 | 0.559 | 1.10 | 1.05 |
| Sn3–O3 | 2.182 | 1 | 0.521 | 1.11 | 1.07 |
| Sn5–O4 | 2.201 | 1 | 0.503 | 1.12 | 1.08 |
| Sn5–O2 | 2.224 | 1 | 0.479 | 1.13 | 1.09 |
| Sn4–O1 | 2.234 | 1 | 0.473 | 1.14 | 1.09 |
| Sn4–O3 | 2.238 | 1 | 0.468 | 1.14 | 1.10 |
| Sn5–O3 | 2.247 | 1 | 0.459 | 1.15 | 1.10 |
| Zn4–F16 | 1.922 | 1 | 0.591 | 0.94 | 0.98 |
| Zn5–F27 | 1.922 | 1 | 0.593 | 0.94 | 0.98 |
| Zn6–F12 | 1.927 | 1 | 0.588 | 0.94 | 0.98 |
| Zn1–F3 | 1.953 | 1 | 0.547 | 0.96 | 1.00 |
| Zn6–F19 | 1.956 | 1 | 0.540 | 0.96 | 1.00 |
| Zn8–F24 | 1.968 | 1 | 0.527 | 0.96 | 1.00 |
| Zn2–F6 | 1.970 | 1 | 0.517 | 0.97 | 1.00 |
| Zn5–F20 | 1.970 | 1 | 0.520 | 0.97 | 1.00 |
| Zn7–F22 | 1.978 | 1 | 0.508 | 0.97 | 1.01 |
| Zn3–F9 | 1.979 | 1 | 0.502 | 0.97 | 1.01 |
| Zn8–F18 | 1.982 | 1 | 0.502 | 0.97 | 1.01 |
| Zn3–F2 | 1.991 | 1 | 0.495 | 0.98 | 1.02 |
| Zn8–F23 | 1.998 | 1 | 0.485 | 0.98 | 1.02 |
| Zn1–F5 | 2.003 | 1 | 0.479 | 0.98 | 1.02 |
| Zn1–F11 | 2.044 | 1 | 0.436 | 1.00 | 1.04 |
| Zn4–F1 | 2.049 | 1 | 0.428 | 1.00 | 1.04 |
| Zn5–F14 | 2.058 | 1 | 0.416 | 1.01 | 1.05 |
| Zn7–F18 | 2.075 | 1 | 0.398 | 1.02 | 1.06 |
| Zn3–F14 | 2.078 | 1 | 0.398 | 1.02 | 1.06 |
| Zn6–F21 | 2.079 | 1 | 0.398 | 1.02 | 1.06 |
| Zn8–F26 | 2.080 | 1 | 0.397 | 1.02 | 1.06 |
| Zn6–F13 | 2.095 | 1 | 0.387 | 1.03 | 1.07 |
| Zn7–F25 | 2.096 | 1 | 0.382 | 1.03 | 1.07 |
| Zn1–F4 | 2.100 | 1 | 0.381 | 1.03 | 1.07 |
| Zn3–F18 | 2.106 | 1 | 0.376 | 1.03 | 1.07 |
| Zn6–F6 | 2.112 | 1 | 0.366 | 1.03 | 1.08 |
| Zn4–F23 | 2.115 | 1 | 0.368 | 1.04 | 1.08 |
| Zn6–F10 | 2.115 | 1 | 0.363 | 1.04 | 1.08 |
| Zn2–F11 | 2.119 | 1 | 0.362 | 1.04 | 1.08 |
| Zn2–F22 | 2.122 | 1 | 0.359 | 1.04 | 1.08 |
| Zn5–F26 | 2.132 | 1 | 0.352 | 1.04 | 1.09 |
| Zn3–F10 | 2.134 | 1 | 0.347 | 1.07 | 1.07 |
| Zn4–F13 | 2.148 | 1 | 0.338 | 1.05 | 1.10 |
| Zn7–F15 | 2.154 | 1 | 0.333 | 1.06 | 1.10 |
| Zn5–F5 | 2.158 | 1 | 0.327 | 1.06 | 1.10 |
| Zn5–F21 | 2.162 | 1 | 0.323 | 1.06 | 1.10 |
| Zn8–F14 | 2.183 | 1 | 0.313 | 1.07 | 1.11 |
| Zn2–F4 | 2.198 | 1 | 0.300 | 1.08 | 1.12 |
| Zn4–F10 | 2.204 | 1 | 0.296 | 1.08 | 1.12 |
| Zn1–F17 | 2.251 | 1 | 0.261 | 1.13 | 1.13 |
| Sn1–F9 | 2.083 | 1 | 0.559 | 1.08 | 1.00 |
| Sn4–F17 | 2.273 | 1 | 0.361 | 1.18 | 1.09 |
| Sn1–F20 | 2.294 | 1 | 0.349 | 1.19 | 1.10 |
| Sn1–F19 | 2.321 | 1 | 0.330 | 1.21 | 1.11 |
| Sn3–F22 | 2.340 | 1 | 0.310 | 1.22 | 1.12 |
| Sn1–F21 | 2.354 | 1 | 0.305 | 1.22 | 1.13 |
| Sn2–F10 | 2.355 | 1 | 0.299 | 1.22 | 1.13 |
| Sn5–F14 | 2.489 | 1 | 0.230 | 1.29 | 1.19 |
| Mg4–F3 | 1.897 | 1 | 0.371 | 0.85 | 1.04 |
| Mg1–F24 | 1.937 | 1 | 0.333 | 0.85 | 1.08 |
| Mg4–F25 | 1.958 | 1 | 0.311 | 0.86 | 1.10 |
| Mg2–F11 | 1.959 | 1 | 0.308 | 0.86 | 1.10 |
| Mg4–F17 | 1.960 | 1 | 0.306 | 0.86 | 1.10 |
| Mg5–F16 | 1.961 | 1 | 0.306 | 0.86 | 1.10 |
| Mg5–F19 | 1.965 | 1 | 0.298 | 0.86 | 1.10 |
| Mg2–F2 | 1.967 | 1 | 0.301 | 0.87 | 1.10 |
| Mg3–F5 | 1.968 | 1 | 0.303 | 0.87 | 1.10 |
| Mg3–F13 | 1.968 | 1 | 0.302 | 0.87 | 1.10 |
| Mg3–F26 | 1.969 | 1 | 0.299 | 0.87 | 1.10 |
| Mg2–F15 | 1.974 | 1 | 0.300 | 0.87 | 1.11 |
| Mg2–F1 | 1.974 | 1 | 0.295 | 0.87 | 1.11 |
| Mg3–F7 | 1.975 | 1 | 0.296 | 0.87 | 1.11 |
| Mg3–F6 | 1.980 | 1 | 0.291 | 0.87 | 1.11 |
| Mg5–F15 | 1.996 | 1 | 0.278 | 0.88 | 1.12 |
| Mg5–F28 | 2.000 | 1 | 0.277 | 0.88 | 1.12 |
| Mg2–F8 | 2.005 | 1 | 0.275 | 0.88 | 1.12 |
| Mg1–F20 | 2.007 | 1 | 0.264 | 0.88 | 1.12 |
| Mg1–F8 | 2.007 | 1 | 0.269 | 0.88 | 1.12 |
| Mg1–F27 | 2.014 | 1 | 0.262 | 0.89 | 1.13 |
| Mg2–F4 | 2.014 | 1 | 0.261 | 0.89 | 1.13 |
| Mg3–F28 | 2.014 | 1 | 0.262 | 0.89 | 1.13 |
| Mg5–F12 | 2.018 | 1 | 0.259 | 0.89 | 1.13 |
| Mg1–F28 | 2.020 | 1 | 0.261 | 0.89 | 1.13 |
| Mg1–F7 | 2.028 | 1 | 0.255 | 0.89 | 1.14 |
| Mg4–F23 | 2.034 | 1 | 0.247 | 0.89 | 1.14 |
| Mg5–F7 | 2.035 | 1 | 0.250 | 0.90 | 1.14 |
| Mg4–F1 | 2.049 | 1 | 0.242 | 0.90 | 1.15 |
| Mg4–F8 | 2.063 | 1 | 0.231 | 0.91 | 1.16 |

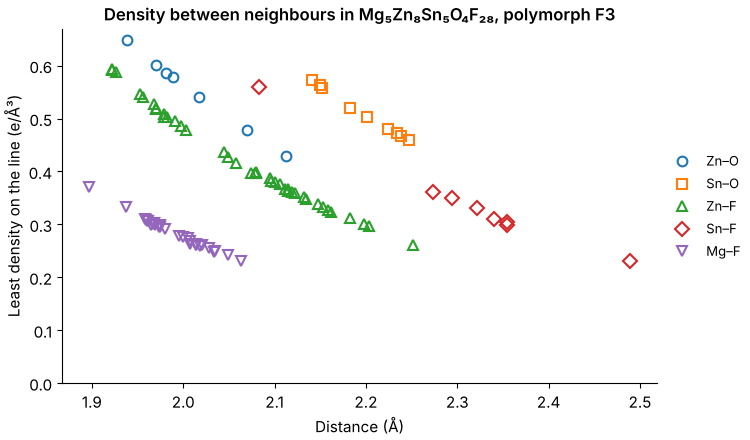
The least electron density on the straight line between each pair of neighbours, against their distance.

This is the density in e/Å³ along the densest contact of each pair of elements, against the share of the way from the first atom to the second.

| Share | Zn–O, 1.94 Å | Sn–O, 2.14 Å | Zn–F, 1.92 Å | Sn–F, 2.08 Å | Mg–F, 1.90 Å |
| --- | --- | --- | --- | --- | --- |
| 0.15 | 44.6 | 30.4 | 45.2 | 31.5 | 20.4 |
| 0.20 | 21.4 | 19.4 | 22 | 20.6 | 9.09 |
| 0.25 | 9.01 | 9.82 | 9.38 | 10.9 | 3.85 |
| 0.30 | 3.83 | 4.44 | 4 | 5.07 | 1.64 |
| 0.35 | 1.78 | 2.04 | 1.84 | 2.36 | 0.757 |
| 0.40 | 0.981 | 1.06 | 0.979 | 1.2 | 0.438 |
| 0.45 | 0.697 | 0.681 | 0.66 | 0.723 | 0.371 |
| 0.50 | 0.654 | 0.575 | 0.594 | 0.569 | 0.44 |
| 0.55 | 0.758 | 0.616 | 0.692 | 0.59 | 0.624 |
| 0.60 | 1.01 | 0.783 | 0.965 | 0.764 | 0.966 |
| 0.65 | 1.47 | 1.12 | 1.49 | 1.15 | 1.55 |
| 0.70 | 2.18 | 1.71 | 2.39 | 1.88 | 2.53 |
| 0.75 | 3.27 | 2.67 | 3.91 | 3.18 | 4.16 |
| 0.80 | 4.78 | 4.12 | 6.33 | 5.4 | 6.71 |
| 0.85 | 6.68 | 6.05 | 9.68 | 8.74 | 10.2 |

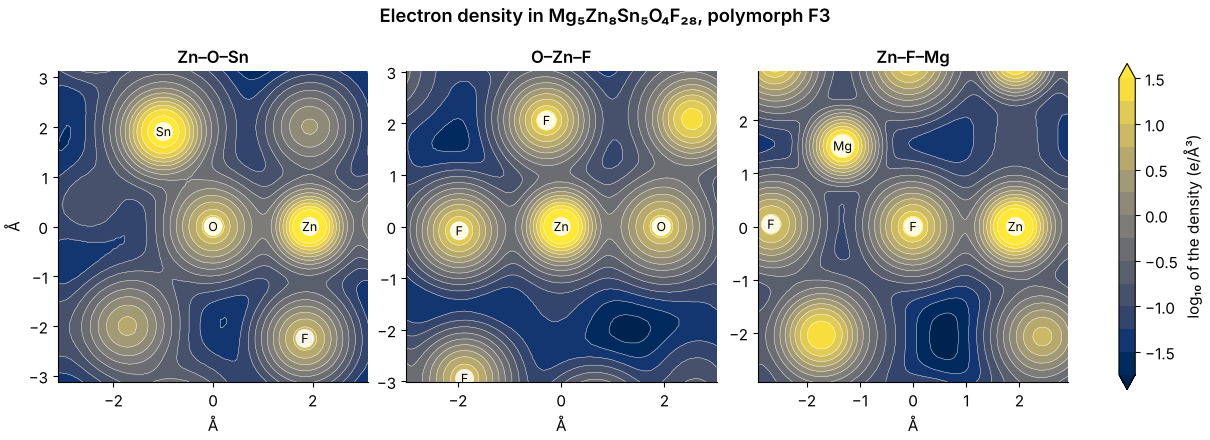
The density of all electrons in planes through Zn–O–Sn, O–Zn–F and Zn–F–Mg, with contours a quarter of a decade apart. Atoms within 0.35 Å of a plane are labelled.

The electron localisation function, ELF, is near 1 where electrons pair, 0.5 in a uniform gas, and near 0 between closed shells. It was found from the smooth valence orbitals on a grid of 40×60×64 points, so it is only qualitative near a nucleus, and means nothing inside the cores. These are its values along the same lines.

| Share | Zn–O | Sn–O | Zn–F | Sn–F | Mg–F |
| --- | --- | --- | --- | --- | --- |
| 0.25 | 0.03 | 0.05 | 0.03 | 0.04 | 0.05 |
| 0.30 | 0.08 | 0.12 | 0.07 | 0.10 | 0.12 |
| 0.35 | 0.14 | 0.20 | 0.12 | 0.18 | 0.25 |
| 0.40 | 0.17 | 0.24 | 0.14 | 0.22 | 0.41 |
| 0.45 | 0.18 | 0.23 | 0.13 | 0.20 | 0.56 |
| 0.50 | 0.25 | 0.25 | 0.16 | 0.18 | 0.67 |
| 0.55 | 0.47 | 0.38 | 0.34 | 0.25 | 0.74 |
| 0.60 | 0.69 | 0.60 | 0.60 | 0.47 | 0.80 |
| 0.65 | 0.82 | 0.77 | 0.76 | 0.68 | 0.84 |
| 0.70 | 0.85 | 0.83 | 0.82 | 0.79 | 0.85 |
| 0.75 | 0.83 | 0.84 | 0.81 | 0.81 | 0.83 |

| Pair | Mean ELF where the density is least |
| --- | --- |
| Zn–O | 0.19 |
| Sn–O | 0.25 |
| Zn–F | 0.10 |
| Sn–F | 0.13 |
| Mg–F | 0.49 |

Only the outer shell of Mg counts in this ELF, which raises it beside that element even where a bond is ionic. A high value there doesn't show covalent bonding.

Its maxima above 0.6 that lie over 0.45 Å from every nucleus mark bonding pairs, lone pairs, or the closed outer shell of an anion or a cation. One this close to a heavy atom can lie inside its core. In a void with almost no density the function is unreliable. Those over 0.5 Å beyond the nearest atom's covalent radius aren't listed. This is the highest beside each site.

| Nearest site | ELF | Fractional position | Distance (Å) | Next nearest | Its distance (Å) |
| --- | --- | --- | --- | --- | --- |
| O1 | 0.86 | 0.425 0.500 0.156 | 0.61 | Zn1 | 1.42 |
| F22 | 0.85 | 0.625 0.250 0.766 | 0.53 | Zn7 | 2.11 |
| O4 | 0.85 | 0.250 0.367 0.766 | 0.61 | Zn2 | 1.46 |
| F9 | 0.85 | 0.925 0.783 0.766 | 0.55 | Zn3 | 2.22 |
| O2 | 0.85 | 0.425 0.483 0.844 | 0.61 | Zn2 | 1.39 |
| F20 | 0.85 | 0.700 0.083 0.438 | 0.56 | Zn5 | 2.09 |
| F3 | 0.85 | 0.600 0.267 0.375 | 0.56 | Zn1 | 2.08 |
| O3 | 0.85 | 0.475 0.583 0.469 | 0.61 | Zn8 | 1.51 |
| F19 | 0.85 | 0.725 0.067 0.859 | 0.55 | Mg5 | 2.04 |
| F5 | 0.85 | 0.300 0.133 0.281 | 0.59 | Mg3 | 2.14 |
| F27 | 0.85 | 0.100 0.950 0.516 | 0.54 | Zn5 | 2.18 |
| F12 | 0.85 | 0.125 0.917 0.875 | 0.53 | Zn6 | 2.15 |
| F13 | 0.85 | 0.475 0.883 0.125 | 0.56 | Mg3 | 1.46 |
| F2 | 0.85 | 0.950 0.500 0.844 | 0.54 | Zn3 | 2.19 |
| F23 | 0.85 | 0.850 0.600 0.312 | 0.57 | Mg4 | 2.15 |
| F26 | 0.85 | 0.450 0.883 0.281 | 0.58 | Mg3 | 1.45 |
| F24 | 0.85 | 0.950 0.767 0.391 | 0.54 | Zn8 | 2.18 |
| F1 | 0.85 | 0.850 0.450 0.094 | 0.59 | Mg2 | 1.42 |
| F21 | 0.85 | 0.450 0.050 0.656 | 0.53 | Zn6 | 2.16 |
| F17 | 0.85 | 0.075 0.400 0.328 | 0.61 | Mg4 | 1.35 |
| F16 | 0.85 | 0.950 0.767 0.125 | 0.55 | Zn4 | 2.16 |
| F4 | 0.85 | 0.125 0.350 0.062 | 0.54 | Mg2 | 1.52 |
| F11 | 0.85 | 0.575 0.267 0.062 | 0.52 | Zn1 | 2.09 |
| F15 | 0.85 | 0.025 0.200 0.938 | 0.54 | Mg5 | 2.05 |
| F6 | 0.85 | 0.325 0.117 0.000 | 0.57 | Mg3 | 1.77 |
| F18 | 0.85 | 0.875 0.567 0.609 | 0.57 | Zn7 | 2.08 |
| F7 | 0.85 | 0.650 0.017 0.156 | 0.57 | Mg3 | 1.41 |
| F28 | 0.84 | 0.200 0.017 0.156 | 0.54 | Mg3 | 1.52 |
| F8 | 0.84 | 0.900 0.167 0.281 | 0.56 | Mg1 | 1.53 |
| F25 | 0.84 | 0.950 0.267 0.547 | 0.55 | Mg4 | 2.13 |
| F10 | 0.84 | 0.575 0.733 0.859 | 0.54 | Zn3 | 1.61 |
| F14 | 0.84 | 0.450 0.733 0.594 | 0.55 | Sn5 | 1.95 |
| Sn3 | 0.80 | 0.325 0.200 0.516 | 1.48 | F21 | 2.31 |
| Sn2 | 0.74 | 0.025 0.700 0.922 | 1.44 | F9 | 2.17 |
| Sn5 | 0.74 | 0.125 0.767 0.594 | 1.45 | F27 | 2.14 |
| Sn1 | 0.71 | 0.050 0.083 0.656 | 1.42 | F12 | 2.28 |

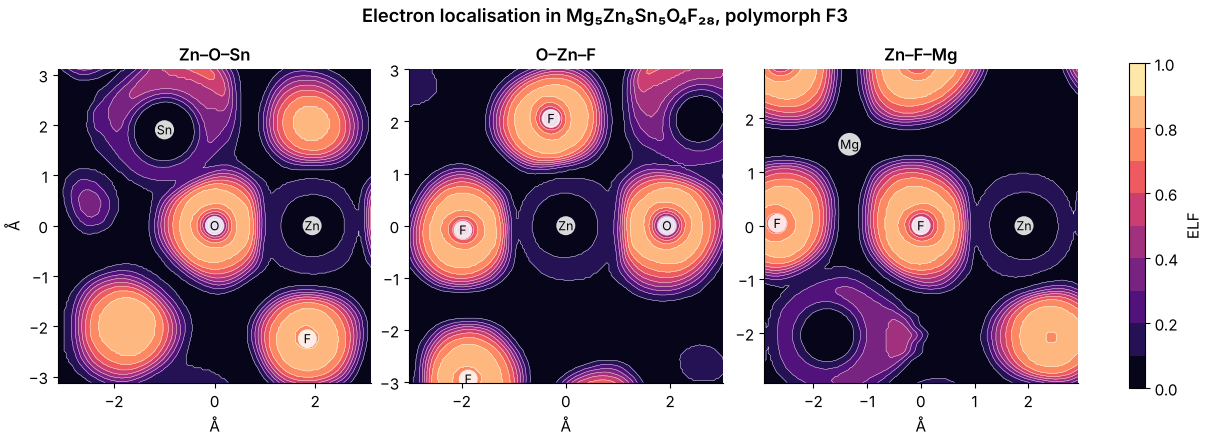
The electron localisation function of the valence electrons in planes through Zn–O–Sn, O–Zn–F and Zn–F–Mg. Atoms within 0.35 Å of a plane are labelled, and values inside their cores mean nothing. Any specks or ragged edges where the density is low are numerical noise.

VASP averages an electron's electrostatic energy in the smooth density over a small sphere round each nucleus. Between atoms of one element, a lower energy tends to bind the core electrons more tightly. It isn't a core level, which also feels exchange and correlation, and the true shape of the atom's own shells inside its sphere. So calculated core levels can split by more or less. These are VASP's values in eV, with the atoms in order of atomic number.

```
 average (electrostatic) potential at core
       1-120.8619       2-120.7182       3-120.8578       4-120.6341       5-119.1629
       6-119.1338       7-118.9563       8-119.6445       9-119.2383      10-119.4196
      11-118.8883      12-119.0202      13-119.4000      14-119.7566      15-119.1223
      16-119.0597      17-119.2357      18-119.5195      19-119.0301      20-118.6930
      21-119.7455      22-119.2893      23-119.4600      24-119.5736      25-119.4561
      26-119.5337      27-119.2487      28-118.2446      29-118.5590      30-119.2943
      31-119.1193      32-119.1297      33 -39.7804      34 -39.7969      35 -39.7758
      36 -39.8665      37 -39.7817      38 -69.4804      39 -69.4207      40 -69.4463
      41 -69.5765      42 -69.8744      43 -69.7732      44 -69.5612      45 -69.3424
      46 -82.8206      47 -82.5215      48 -82.4607      49 -82.7146      50 -82.2253
```

| Site | Energy at the core (eV) | Below the element's mean (eV) | Madelung potential of the Bader charges (V) | Of the nominal charges (V) |
| --- | --- | --- | --- | --- |
| Mg1 | -39.780 | -0.02 | -18.73 | -21.69 |
| Mg2 | -39.797 | 0.00 | -19.57 | -23.21 |
| Mg3 | -39.776 | -0.02 | -18.91 | -21.96 |
| Mg4 | -39.867 | +0.07 | -19.21 | -22.73 |
| Mg5 | -39.782 | -0.02 | -18.77 | -21.81 |
| Zn1 | -69.480 | -0.08 | -17.62 | -23.77 |
| Zn2 | -69.421 | -0.14 | -18.16 | -25.59 |
| Zn3 | -69.446 | -0.11 | -17.65 | -23.83 |
| Zn4 | -69.576 | +0.02 | -16.87 | -22.71 |
| Zn5 | -69.874 | +0.32 | -15.87 | -20.14 |
| Zn6 | -69.773 | +0.21 | -16.14 | -20.58 |
| Zn7 | -69.561 | 0.00 | -17.19 | -23.53 |
| Zn8 | -69.342 | -0.22 | -17.40 | -23.22 |
| Sn1 | -82.821 | +0.27 | -14.13 | -16.89 |
| Sn2 | -82.522 | -0.03 | -13.90 | -19.46 |
| Sn3 | -82.461 | -0.09 | -14.95 | -20.62 |
| Sn4 | -82.715 | +0.17 | -14.02 | -19.20 |
| Sn5 | -82.225 | -0.32 | -14.40 | -20.84 |
| O1 | -120.862 | +0.09 | +14.18 | +20.95 |
| O2 | -120.718 | -0.05 | +13.74 | +20.03 |
| O3 | -120.858 | +0.09 | +13.23 | +18.81 |
| O4 | -120.634 | -0.13 | +13.83 | +19.83 |
| F1 | -119.163 | -0.05 | +10.05 | +11.93 |
| F2 | -119.134 | -0.08 | +9.08 | +11.11 |
| F3 | -118.956 | -0.26 | +9.25 | +11.16 |
| F4 | -119.644 | +0.43 | +8.92 | +10.75 |
| F5 | -119.238 | +0.03 | +9.50 | +12.43 |
| F6 | -119.420 | +0.21 | +9.32 | +12.06 |
| F7 | -118.888 | -0.32 | +10.84 | +12.61 |
| F8 | -119.020 | -0.19 | +10.58 | +12.14 |
| F9 | -119.400 | +0.19 | +9.00 | +12.03 |
| F10 | -119.757 | +0.54 | +8.83 | +11.63 |
| F11 | -119.122 | -0.09 | +8.71 | +10.70 |
| F12 | -119.060 | -0.15 | +10.44 | +13.27 |
| F13 | -119.236 | +0.02 | +10.07 | +12.77 |
| F14 | -119.519 | +0.31 | +8.92 | +11.86 |
| F15 | -119.030 | -0.18 | +9.72 | +11.52 |
| F16 | -118.693 | -0.52 | +9.90 | +12.75 |
| F17 | -119.746 | +0.53 | +9.44 | +11.02 |
| F18 | -119.289 | +0.08 | +8.31 | +10.91 |
| F19 | -119.460 | +0.25 | +9.86 | +12.69 |
| F20 | -119.574 | +0.36 | +9.94 | +12.82 |
| F21 | -119.456 | +0.24 | +9.70 | +12.99 |
| F22 | -119.534 | +0.32 | +7.88 | +10.04 |
| F23 | -119.249 | +0.04 | +9.21 | +11.49 |
| F24 | -118.245 | -0.97 | +9.53 | +12.12 |
| F25 | -118.559 | -0.65 | +9.57 | +11.28 |
| F26 | -119.294 | +0.08 | +10.12 | +12.95 |
| F27 | -119.119 | -0.09 | +10.50 | +13.41 |
| F28 | -119.130 | -0.08 | +11.49 | +13.35 |

The Madelung potentials are Ewald sums over point charges at the other nuclei. A higher one binds electrons more tightly, but it leaves out the atom's own charge and the shapes of its neighbours, so it need not follow small shifts. Their energy, E = ½ Σ qV, is -7.65 eV per atom with the Bader charges and -12.79 with the nominal ones.

## Thermal expansion and heat capacity of polymorph F3

The phonons here are calculated in the learned interatomic potential that was used for the structure search.

A harmonic crystal doesn't expand. A real one does because its frequencies change with strain, so that straining it can lower the phonons' free energy at the cost of some elastic energy. Two routes are taken. The first expands to first order about the static structure, which gives every direction. The second finds the least of the free energy over several volumes, which also gives the bulk modulus against temperature, but it keeps the static shape of the cell at each volume. Neither includes the change of frequency that the phonons' own amplitudes bring.

Polymorph F3's values are those of ordering F3-1 (P1, 50 atoms) alone. It stands for 100% of the weight at 300 K, which is its own and that of any other orderings that weren't calculated and are assigned to it. It is periodic, so disorder among the sites isn't included.

### Polymorph F3

The ordering (P1, 50 atoms) was taken from DFT and relaxed again in the learned potential, since phonons need a structure at rest in the forces that are used. Its volume went from 12.522 to 12.592 Å³ per atom, a change of 0.6%, and the furthest that an atom moved within the cell was 0.075 Å. The conventional cell is then a = 6.518, b = 9.974 and c = 10.311 Å, with α = 70.4°, β = 89.7° and γ = 85.7°.

The force constants come from moving each of the 50 atoms of the primitive cell by ±0.02 Å along three axes, in a supercell of 3500 atoms whose shortest repeat is 38.3 Å. On a mesh of 8×6×6 wave vectors, which avoids Γ, the frequencies reach 18.07 THz and average 8.04 THz. The lowest is 0.31 THz, so none is imaginary.

The mesh's modes are spread as follows, per atom of the crystal. Each mode is divided among the elements by their shares of its kinetic energy.

| Frequency (THz) | All | O | F | Mg | Zn | Sn |
| --- | --- | --- | --- | --- | --- | --- |
| 0.00 to 0.60 | 0.0015 | 0.0001 | 0.0004 | 0.0001 | 0.0004 | 0.0005 |
| 0.60 to 1.20 | 0.0143 | 0.0005 | 0.0034 | 0.0007 | 0.0038 | 0.0060 |
| 1.20 to 1.81 | 0.0696 | 0.0020 | 0.0118 | 0.0017 | 0.0144 | 0.0397 |
| 1.81 to 2.41 | 0.1167 | 0.0029 | 0.0195 | 0.0029 | 0.0236 | 0.0678 |
| 2.41 to 3.01 | 0.1237 | 0.0024 | 0.0299 | 0.0046 | 0.0423 | 0.0446 |
| 3.01 to 3.61 | 0.1554 | 0.0020 | 0.0556 | 0.0059 | 0.0572 | 0.0346 |
| 3.61 to 4.22 | 0.1782 | 0.0017 | 0.0920 | 0.0071 | 0.0497 | 0.0278 |
| 4.22 to 4.82 | 0.1664 | 0.0013 | 0.1009 | 0.0066 | 0.0422 | 0.0155 |
| 4.82 to 5.42 | 0.1750 | 0.0015 | 0.1116 | 0.0074 | 0.0401 | 0.0145 |
| 5.42 to 6.02 | 0.1649 | 0.0018 | 0.1038 | 0.0082 | 0.0377 | 0.0134 |
| 6.02 to 6.63 | 0.1614 | 0.0023 | 0.1041 | 0.0095 | 0.0357 | 0.0098 |
| 6.63 to 7.23 | 0.1488 | 0.0030 | 0.1000 | 0.0098 | 0.0300 | 0.0060 |
| 7.23 to 7.83 | 0.1442 | 0.0031 | 0.1031 | 0.0125 | 0.0219 | 0.0035 |
| 7.83 to 8.43 | 0.1214 | 0.0034 | 0.0874 | 0.0136 | 0.0147 | 0.0023 |
| 8.43 to 9.03 | 0.1293 | 0.0057 | 0.0940 | 0.0164 | 0.0116 | 0.0017 |
| 9.03 to 9.64 | 0.1106 | 0.0070 | 0.0771 | 0.0176 | 0.0075 | 0.0014 |
| 9.64 to 10.24 | 0.1076 | 0.0121 | 0.0683 | 0.0196 | 0.0064 | 0.0012 |
| 10.24 to 10.84 | 0.0861 | 0.0142 | 0.0536 | 0.0129 | 0.0044 | 0.0010 |
| 10.84 to 11.44 | 0.0963 | 0.0161 | 0.0538 | 0.0196 | 0.0058 | 0.0010 |
| 11.44 to 12.05 | 0.0897 | 0.0138 | 0.0501 | 0.0213 | 0.0038 | 0.0007 |
| 12.05 to 12.65 | 0.0835 | 0.0115 | 0.0460 | 0.0219 | 0.0034 | 0.0006 |
| 12.65 to 13.25 | 0.0865 | 0.0186 | 0.0473 | 0.0164 | 0.0034 | 0.0008 |
| 13.25 to 13.85 | 0.0810 | 0.0164 | 0.0478 | 0.0117 | 0.0041 | 0.0010 |
| 13.85 to 14.45 | 0.0893 | 0.0145 | 0.0588 | 0.0108 | 0.0042 | 0.0010 |
| 14.45 to 15.06 | 0.0799 | 0.0147 | 0.0510 | 0.0102 | 0.0030 | 0.0009 |
| 15.06 to 15.66 | 0.0775 | 0.0155 | 0.0477 | 0.0100 | 0.0034 | 0.0009 |
| 15.66 to 16.26 | 0.0590 | 0.0131 | 0.0340 | 0.0092 | 0.0019 | 0.0009 |
| 16.26 to 16.86 | 0.0267 | 0.0061 | 0.0137 | 0.0055 | 0.0010 | 0.0003 |
| 16.86 to 17.47 | 0.0317 | 0.0153 | 0.0098 | 0.0050 | 0.0011 | 0.0005 |
| 17.47 to 18.07 | 0.0240 | 0.0174 | 0.0037 | 0.0017 | 0.0012 | 0.0001 |

#### Heat capacity and entropy

With x = hν/kT, a mode adds k·x²eˣ/(eˣ − 1)² to the heat capacity, k[x/(eˣ − 1) − ln(1 − e⁻ˣ)] to the entropy, and hν/2 + kT ln(1 − e⁻ˣ) to the free energy. These are averaged over the mesh, and given per atom. The mean square frequency is 82.76 THz², which corresponds to a Debye temperature of (h/k)·√(5⟨ν²⟩/3) = 564 K.

| T (K) | Free energy (meV) | Energy (meV) | Entropy (k) | Cv (k) | Cv (J/(g K)) |
| --- | --- | --- | --- | --- | --- |
| 0 | 49.90 | 49.90 | 0.0000 | 0.0000 | 0.0000 |
| 30 | 49.86 | 50.04 | 0.0700 | 0.1838 | 0.0417 |
| 40 | 49.77 | 50.26 | 0.1425 | 0.3307 | 0.0750 |
| 50 | 49.61 | 50.61 | 0.2334 | 0.4918 | 0.1115 |
| 75 | 48.81 | 52.11 | 0.5102 | 0.8966 | 0.2032 |
| 100 | 47.38 | 54.44 | 0.8191 | 1.2592 | 0.2854 |
| 125 | 45.28 | 57.50 | 1.1340 | 1.5648 | 0.3547 |
| 150 | 42.50 | 61.15 | 1.4422 | 1.8146 | 0.4113 |
| 200 | 35.03 | 69.80 | 2.0175 | 2.1759 | 0.4932 |
| 250 | 25.21 | 79.71 | 2.5298 | 2.4072 | 0.5456 |
| 300 | 13.31 | 90.43 | 2.9830 | 2.5584 | 0.5799 |
| 350 | −0.42 | 101.69 | 3.3855 | 2.6607 | 0.6031 |
| 400 | −15.80 | 113.31 | 3.7458 | 2.7322 | 0.6193 |
| 450 | −32.65 | 125.20 | 4.0707 | 2.7838 | 0.6310 |
| 500 | −50.84 | 137.28 | 4.3661 | 2.8222 | 0.6397 |
| 600 | −90.76 | 161.85 | 4.8856 | 2.8739 | 0.6514 |
| 700 | −134.83 | 186.76 | 5.3312 | 2.9062 | 0.6587 |
| 800 | −182.48 | 211.90 | 5.7208 | 2.9276 | 0.6636 |
| 900 | −233.30 | 237.20 | 6.0665 | 2.9424 | 0.6670 |
| 1000 | −286.94 | 262.60 | 6.3771 | 2.9532 | 0.6694 |

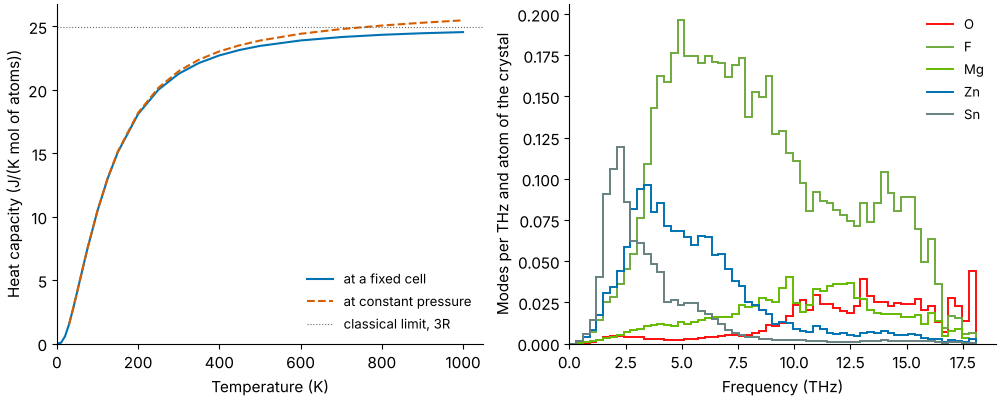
The lattice's heat capacity in F3 (left), and the density of the phonons from which it comes, divided among the elements by their shares of each mode's kinetic energy (right).

#### Stiffness

The cell was strained by ±0.6% in each of the six Voigt directions, with shears as engineering strains, and its atoms were relaxed each time. x, y and z are the Cartesian axes in which the conventional cell's unit vectors are a = (1.000, 0.000, 0.000), b = (0.074, 0.997, 0.000), c = (0.005, 0.336, 0.942). Stresses are in GPa, and positive in tension.

| Strain | xx | yy | zz | yz | xz | xy | Energy (meV/atom) | Largest shift (Å) |
| --- | --- | --- | --- | --- | --- | --- | --- | --- |
| +xx | 0.779 | 0.206 | 0.303 | 0.022 | 0.011 | 0.002 | 0.188 | 0.017 |
| −xx | −0.818 | −0.222 | −0.323 | −0.022 | −0.011 | 0.000 | 0.192 | 0.016 |
| +yy | 0.208 | 0.711 | 0.314 | −0.061 | 0.005 | 0.019 | 0.171 | 0.021 |
| −yy | −0.221 | −0.743 | −0.331 | 0.065 | −0.007 | −0.017 | 0.178 | 0.021 |
| +zz | 0.304 | 0.312 | 0.694 | 0.007 | −0.011 | −0.013 | 0.168 | 0.020 |
| −zz | −0.322 | −0.334 | −0.735 | −0.013 | 0.007 | 0.013 | 0.172 | 0.019 |
| +yz | 0.021 | −0.069 | 0.007 | 0.176 | 0.010 | 0.006 | 0.044 | 0.013 |
| −yz | −0.025 | 0.059 | −0.014 | −0.176 | −0.009 | −0.006 | 0.042 | 0.012 |
| +xz | 0.009 | 0.002 | −0.011 | 0.010 | 0.219 | 0.026 | 0.052 | 0.009 |
| −xz | −0.014 | −0.009 | 0.005 | −0.009 | −0.218 | −0.026 | 0.054 | 0.010 |
| +xy | 0.001 | 0.014 | −0.013 | 0.006 | 0.026 | 0.146 | 0.034 | 0.014 |
| −xy | −0.003 | −0.022 | 0.011 | −0.006 | −0.026 | −0.146 | 0.037 | 0.014 |

Each column of the stiffness is the difference between two such stresses over 0.012. So C₁₁ = (0.779 − (−0.818))/0.012 = 133.1 GPa. Making the matrix symmetric and giving it the relaxed structure's symmetry changes no entry by more than 0.1 GPa.

| C (GPa) | xx | yy | zz | yz | xz | xy |
| --- | --- | --- | --- | --- | --- | --- |
| xx | 133.1 | 35.6 | 52.2 | 3.7 | 1.9 | 0.3 |
| yy | 35.6 | 121.1 | 53.8 | −10.6 | 0.9 | 3.0 |
| zz | 52.2 | 53.8 | 119.1 | 1.7 | −1.4 | −2.1 |
| yz | 3.7 | −10.6 | 1.7 | 29.4 | 1.6 | 1.0 |
| xz | 1.9 | 0.9 | −1.4 | 1.6 | 36.4 | 4.3 |
| xy | 0.3 | 3.0 | −2.1 | 1.0 | 4.3 | 24.3 |

Its least eigenvalue is 22.5 GPa, so it resists every strain. Its inverse is the compliance S, and one over the sum of S's upper left nine entries is the static bulk modulus under even pressure, 72.6 GPa.

#### Grüneisen parameters

The force constants were calculated again in each of the twelve strained cells. A mode with eigenvector e and angular frequency ω then has γᵢ = −⟨e|∂D/∂εᵢ|e⟩/(2ω²) = −∂ln ω/∂εᵢ, where D is the dynamical matrix, and its volume parameter is the mean of γ along x, y and z. The optical modes at Γ are these. Modes within 0.005 THz share their mean. No separate long-range electric term is added to the phonons, so the splitting of longitudinal from transverse optical modes is missing at Γ and rough near it.

| Mode | THz | Mostly | γ xx | γ yy | γ zz | γ volume |
| --- | --- | --- | --- | --- | --- | --- |
| 4 | 1.47 | Sn 67% | −0.96 | −1.77 | 0.90 | −0.61 |
| 5 | 1.57 | Sn 56% | 0.88 | 0.02 | −0.59 | 0.10 |
| 6 | 1.62 | Sn 58% | 0.66 | −0.26 | 1.20 | 0.53 |
| 7 | 1.89 | Sn 72% | 1.31 | 0.35 | 0.08 | 0.58 |
| 8 | 2.12 | Sn 64% | 0.38 | 0.37 | 1.07 | 0.61 |
| 9 | 2.28 | Sn 51% | 1.10 | 0.71 | 0.76 | 0.86 |
| 10 | 2.30 | Sn 65% | 0.97 | 0.78 | 1.17 | 0.97 |
| 11 | 2.40 | Sn 44% | 0.18 | 0.10 | 0.59 | 0.29 |
| 12 | 2.49 | Sn 41% | 0.91 | 0.46 | 1.49 | 0.96 |
| 13 | 2.56 | Sn 44% | 0.25 | 0.24 | −0.81 | −0.11 |
| 14 | 2.65 | Sn 48% | 0.38 | −0.18 | 0.81 | 0.34 |
| 15 | 2.72 | Sn 38% | 0.49 | 0.19 | 0.79 | 0.49 |
| 16 | 2.78 | Zn 42% | 1.82 | 0.59 | 1.46 | 1.29 |
| 17 | 2.91 | Zn 47% | 1.59 | 1.60 | 2.48 | 1.89 |
| 18 | 2.95 | Zn 45% | 0.75 | 1.25 | 1.12 | 1.04 |
| 19 | 3.16 | Zn 54% | 0.30 | −0.21 | 1.22 | 0.43 |
| 20 | 3.19 | Zn 48% | 2.99 | 2.06 | 3.46 | 2.84 |
| 21 | 3.24 | Zn 37% | 0.59 | 0.92 | 1.18 | 0.90 |
| 22 | 3.36 | Zn 38% | 1.76 | 1.08 | 2.06 | 1.63 |
| 23 | 3.41 | Zn 38% | 0.61 | 0.96 | 1.78 | 1.12 |
| 24 | 3.54 | F 54% | 0.32 | 0.62 | 1.09 | 0.68 |
| 25 | 3.68 | F 46% | 0.16 | 0.57 | 0.73 | 0.49 |
| 26 | 3.72 | F 54% | −0.03 | 0.41 | −0.17 | 0.07 |
| 27 | 3.82 | F 73% | 0.26 | 0.16 | 0.56 | 0.33 |
| 28 | 3.89 | F 45% | 0.70 | 0.67 | 1.77 | 1.05 |
| 29 | 3.98 | F 60% | 0.71 | 0.91 | 1.51 | 1.04 |
| 30 | 4.01 | F 48% | 0.38 | 0.20 | 1.27 | 0.62 |
| 31 | 4.05 | F 53% | 0.21 | 0.07 | 0.93 | 0.41 |
| 32 | 4.17 | F 43% | 0.30 | 0.35 | 1.10 | 0.58 |
| 33 | 4.22 | F 42% | 0.18 | 0.48 | 1.09 | 0.58 |
| 34 | 4.26 | F 60% | 0.35 | 0.78 | 1.79 | 0.98 |
| 35 | 4.34 | F 56% | 0.73 | 0.55 | 1.03 | 0.77 |
| 36 | 4.44 | F 63% | 0.32 | 1.01 | 0.70 | 0.67 |
| 37 | 4.46 | F 61% | 0.42 | 0.86 | 1.88 | 1.06 |
| 38 | 4.53 | F 76% | −0.12 | 0.22 | 0.41 | 0.17 |
| 39 | 4.60 | F 64% | 0.90 | 0.73 | 1.37 | 1.00 |
| 40 | 4.66 | F 64% | 0.00 | 0.41 | 0.19 | 0.20 |
| 41 | 4.67 | F 51% | 0.10 | 0.87 | 1.81 | 0.92 |
| 42 | 4.79 | F 70% | 0.43 | 0.60 | 0.40 | 0.48 |
| 43 | 4.85 | F 65% | 0.25 | 0.56 | 1.06 | 0.62 |
| 44 | 4.93 | F 68% | 0.13 | 0.79 | 0.67 | 0.53 |
| 45 | 4.99 | F 59% | −0.03 | 0.54 | 0.86 | 0.46 |
| 46 | 5.09 | F 64% | 0.59 | 0.68 | 1.48 | 0.91 |
| 47 | 5.17 | F 62% | 0.19 | 0.15 | 0.24 | 0.19 |
| 48 | 5.27 | F 70% | 0.38 | 0.93 | 1.32 | 0.88 |
| 49 | 5.37 | F 54% | 0.39 | 0.94 | 0.75 | 0.69 |
| 50 | 5.42 | F 67% | 0.45 | 0.51 | 1.18 | 0.71 |
| 51 | 5.50 | F 58% | 0.33 | 0.85 | 0.93 | 0.70 |
| 52 | 5.55 | F 64% | 0.28 | 1.12 | 0.72 | 0.71 |
| 53 | 5.58 | F 71% | 0.46 | 1.48 | 1.17 | 1.04 |
| 54 | 5.70 | F 62% | 0.26 | 0.13 | 0.21 | 0.20 |
| 55 | 5.76 | F 63% | 0.20 | 0.55 | 0.40 | 0.39 |
| 56 | 5.83 | F 72% | 0.03 | 0.54 | 0.93 | 0.50 |
| 57 | 5.89 | F 71% | −0.02 | 0.74 | 0.22 | 0.31 |
| 58 | 5.96 | F 63% | 0.21 | 0.55 | 0.54 | 0.43 |
| 59 | 6.03 | F 73% | 0.30 | 0.44 | 0.18 | 0.31 |
| 60 | 6.13 | F 51% | 0.24 | 0.65 | 0.88 | 0.59 |
| 61 | 6.17 | F 68% | 0.42 | 1.11 | 0.91 | 0.81 |
| 62 | 6.22 | F 75% | 0.36 | 0.73 | 0.46 | 0.52 |
| 63 | 6.33 | F 56% | 0.21 | −0.13 | −0.16 | −0.02 |
| 64 | 6.36 | F 42% | 0.37 | 0.29 | 0.62 | 0.43 |
| 65 | 6.47 | F 67% | 0.51 | 0.38 | 1.10 | 0.67 |
| 66 | 6.53 | F 63% | 0.44 | 0.24 | 0.91 | 0.53 |
| 67 | 6.58 | F 68% | 0.70 | 0.11 | 0.23 | 0.35 |
| 68 | 6.73 | F 71% | 0.15 | 1.09 | 0.74 | 0.66 |
| 69 | 6.78 | F 47% | 0.02 | 0.91 | 0.52 | 0.49 |
| 70 | 6.81 | F 72% | 0.54 | 0.27 | 0.54 | 0.45 |
| 71 | 6.94 | F 76% | 0.82 | 0.69 | 1.04 | 0.85 |
| 72 | 7.08 | F 76% | 0.71 | 0.65 | 0.75 | 0.70 |
| 73 | 7.12 | F 61% | 0.78 | 0.54 | 0.53 | 0.62 |
| 74 | 7.18 | F 72% | 0.51 | 0.79 | 1.30 | 0.87 |
| 75 | 7.28 | F 80% | 0.89 | 0.82 | 1.43 | 1.05 |
| 76 | 7.31 | F 68% | 0.16 | 0.78 | 0.81 | 0.58 |
| 77 | 7.46 | F 73% | 0.95 | 0.68 | 1.63 | 1.08 |
| 78 | 7.47 | F 81% | 0.31 | 0.77 | 1.27 | 0.78 |
| 79 | 7.57 | F 67% | 0.30 | 0.77 | 0.80 | 0.62 |
| 80 | 7.61 | F 84% | 0.72 | 0.72 | 0.51 | 0.65 |
| 81 | 7.68 | F 71% | 0.52 | 0.79 | 1.72 | 1.01 |
| 82 | 7.80 | F 67% | 0.67 | 1.62 | 1.12 | 1.13 |
| 83 | 7.98 | F 76% | 0.88 | 0.99 | 1.29 | 1.05 |
| 84 | 8.06 | F 73% | 0.68 | 1.27 | 0.93 | 0.96 |
| 85 | 8.16 | F 65% | 0.75 | 0.82 | 1.01 | 0.86 |
| 86 | 8.21 | F 76% | 0.69 | 1.42 | 0.96 | 1.02 |
| 87 | 8.29 | F 68% | 0.48 | 0.73 | 0.59 | 0.60 |
| 88 | 8.52 | F 78% | 0.72 | 1.14 | 1.06 | 0.97 |
| 89 | 8.53 | F 69% | 0.57 | 1.23 | 1.02 | 0.94 |
| 90 | 8.60 | F 56% | 0.66 | 1.52 | 1.22 | 1.13 |
| 91 | 8.72 | F 70% | 1.12 | 1.98 | 1.78 | 1.63 |
| 92 | 8.82 | F 72% | 0.52 | 1.08 | 0.93 | 0.84 |
| 93 | 9.00 | F 78% | 0.80 | 1.41 | 1.55 | 1.25 |
| 94 | 9.12 | F 70% | 1.05 | 0.81 | 1.47 | 1.11 |
| 95 | 9.22 | F 80% | 1.06 | 0.84 | 1.74 | 1.21 |
| 96 | 9.30 | F 80% | 0.74 | 1.01 | 1.37 | 1.04 |
| 97 | 9.44 | F 73% | 0.56 | 1.30 | 1.30 | 1.05 |
| 98 | 9.60 | F 54% | 0.66 | 0.95 | 1.75 | 1.12 |
| 99 | 9.63 | F 68% | 0.83 | 0.86 | 1.24 | 0.98 |
| 100 | 9.72 | F 46% | 0.86 | 0.12 | 0.78 | 0.59 |
| 101 | 9.80 | F 56% | 0.67 | 1.25 | 1.10 | 1.01 |
| 102 | 9.93 | F 68% | 1.00 | 0.73 | 1.09 | 0.94 |
| 103 | 9.98 | F 53% | 0.54 | 0.71 | 1.10 | 0.78 |
| 104 | 10.25 | F 72% | 0.95 | 1.00 | 0.93 | 0.96 |
| 105 | 10.28 | F 71% | 1.08 | 0.90 | 1.26 | 1.08 |
| 106 | 10.37 | F 75% | 1.71 | 0.65 | 1.79 | 1.39 |
| 107 | 10.57 | F 63% | 1.02 | 0.84 | 1.14 | 1.00 |
| 108 | 10.67 | F 58% | 1.34 | 1.82 | 1.46 | 1.54 |
| 109 | 10.88 | F 59% | 0.90 | 0.69 | 0.78 | 0.79 |
| 110 | 10.95 | F 48% | 1.19 | 0.76 | 1.38 | 1.11 |
| 111 | 10.98 | F 50% | 1.13 | 0.74 | 1.59 | 1.15 |
| 112 | 11.28 | F 49% | 1.65 | 1.16 | 1.19 | 1.33 |
| 113 | 11.32 | F 56% | 1.75 | 0.82 | 1.02 | 1.19 |
| 114 | 11.48 | F 43% | 0.90 | 1.44 | 1.11 | 1.15 |
| 115 | 11.58 | F 55% | 2.93 | 0.70 | 1.26 | 1.63 |
| 116 | 11.70 | F 50% | 2.48 | 1.09 | 1.41 | 1.66 |
| 117 | 11.84 | F 50% | 4.20 | 0.28 | 0.79 | 1.75 |
| 118 | 11.94 | F 61% | 1.07 | 1.25 | 1.43 | 1.25 |
| 119 | 12.13 | F 57% | 1.44 | 1.15 | 1.61 | 1.40 |
| 120 | 12.25 | F 51% | 2.16 | 0.28 | 0.64 | 1.02 |
| 121 | 12.39 | F 55% | 1.91 | 0.82 | 1.38 | 1.37 |
| 122 | 12.40 | F 50% | 1.37 | 0.98 | 1.36 | 1.24 |
| 123 | 12.75 | F 61% | 1.87 | 0.92 | 0.94 | 1.24 |
| 124 | 12.83 | F 48% | 0.78 | 1.39 | 1.20 | 1.13 |
| 125 | 12.90 | F 53% | 1.72 | 0.70 | 1.06 | 1.16 |
| 126 | 13.12 | F 74% | 1.14 | 1.58 | 1.74 | 1.49 |
| 127 | 13.26 | F 49% | 0.99 | 0.69 | 1.02 | 0.90 |
| 128 | 13.36 | F 67% | 2.05 | 0.42 | 0.74 | 1.07 |
| 129 | 13.38 | F 60% | 1.15 | 1.26 | 0.81 | 1.07 |
| 130 | 13.53 | F 64% | 1.52 | 1.01 | 1.08 | 1.20 |
| 131 | 13.55 | F 65% | 1.13 | 1.29 | 0.19 | 0.87 |
| 132 | 13.70 | F 66% | 1.09 | 1.08 | 0.73 | 0.97 |
| 133 | 13.86 | F 73% | 1.92 | 0.83 | 0.36 | 1.04 |
| 134 | 13.91 | F 71% | 1.36 | 0.80 | 0.85 | 1.00 |
| 135 | 14.07 | F 71% | 1.36 | 1.36 | 1.06 | 1.26 |
| 136 | 14.27 | F 56% | 0.83 | 0.92 | 0.88 | 0.88 |
| 137 | 14.39 | F 59% | 0.61 | 1.60 | 0.60 | 0.94 |
| 138 | 14.74 | F 65% | 0.78 | 1.15 | 1.36 | 1.10 |
| 139 | 14.87 | F 77% | 1.41 | 0.67 | 0.66 | 0.91 |
| 140 | 15.02 | F 72% | 1.01 | 1.26 | 0.97 | 1.08 |
| 141 | 15.20 | O 51% | 0.52 | 0.66 | 1.07 | 0.75 |
| 142 | 15.36 | F 78% | 1.49 | 0.96 | 1.27 | 1.24 |
| 143 | 15.65 | F 52% | 0.95 | 0.74 | 0.96 | 0.88 |
| 144 | 15.67 | F 48% | 1.17 | 1.58 | 1.00 | 1.25 |
| 145 | 16.08 | F 53% | 0.31 | 0.77 | 1.39 | 0.82 |
| 146 | 16.14 | F 61% | 0.76 | 1.31 | 0.95 | 1.01 |
| 147 | 16.23 | F 61% | 0.97 | 0.87 | 0.82 | 0.89 |
| 148 | 16.70 | F 45% | 0.81 | 1.36 | 0.52 | 0.90 |
| 149 | 16.88 | O 68% | 1.19 | 0.80 | 0.73 | 0.91 |
| 150 | 17.73 | O 84% | 0.88 | 1.13 | 0.82 | 0.94 |

Over the whole mesh, with the branches numbered by frequency at each wave vector:

| Branch | Range (THz) | Mean γ | Its standard deviation | Heat capacity at 300 K (k) | Mostly |
| --- | --- | --- | --- | --- | --- |
| 1 | 0.31 to 1.59 | 0.80 | 0.43 | 0.997 | Sn 50% |
| 2 | 0.37 to 1.71 | 0.89 | 0.37 | 0.996 | Sn 50% |
| 3 | 0.64 to 1.81 | 0.86 | 0.53 | 0.995 | Sn 58% |
| 4 | 1.42 to 1.91 | 0.62 | 0.43 | 0.994 | Sn 58% |
| 5 | 1.55 to 2.06 | 0.67 | 0.31 | 0.993 | Sn 58% |
| 6 | 1.59 to 2.12 | 0.73 | 0.30 | 0.992 | Sn 60% |
| 7 | 1.87 to 2.21 | 0.79 | 0.35 | 0.991 | Sn 59% |
| 8 | 1.99 to 2.28 | 0.77 | 0.33 | 0.990 | Sn 58% |
| 9 | 2.09 to 2.36 | 0.84 | 0.27 | 0.989 | Sn 59% |
| 10 | 2.23 to 2.45 | 0.90 | 0.38 | 0.988 | Sn 55% |
| 11 | 2.33 to 2.52 | 1.06 | 0.28 | 0.987 | Sn 48% |
| 12 | 2.42 to 2.67 | 1.19 | 0.40 | 0.986 | Sn 39% |
| 13 | 2.53 to 2.85 | 1.11 | 0.36 | 0.985 | Sn 37% |
| 14 | 2.63 to 2.93 | 1.08 | 0.34 | 0.984 | Sn 36% |
| 15 | 2.67 to 3.00 | 1.06 | 0.37 | 0.983 | Zn 38% |
| 16 | 2.79 to 3.05 | 1.25 | 0.33 | 0.982 | Zn 40% |
| 17 | 2.90 to 3.15 | 1.14 | 0.35 | 0.981 | Zn 39% |
| 18 | 2.97 to 3.22 | 1.06 | 0.25 | 0.980 | Zn 37% |
| 19 | 3.10 to 3.30 | 0.99 | 0.32 | 0.978 | Zn 39% |
| 20 | 3.18 to 3.36 | 0.97 | 0.30 | 0.977 | Zn 38% |
| 21 | 3.24 to 3.43 | 0.92 | 0.28 | 0.976 | F 37% |
| 22 | 3.33 to 3.50 | 1.00 | 0.31 | 0.975 | F 38% |
| 23 | 3.39 to 3.58 | 0.94 | 0.31 | 0.974 | Zn 38% |
| 24 | 3.49 to 3.63 | 0.76 | 0.21 | 0.973 | F 45% |
| 25 | 3.58 to 3.73 | 0.67 | 0.28 | 0.972 | F 49% |
| 26 | 3.65 to 3.80 | 0.72 | 0.23 | 0.971 | F 51% |
| 27 | 3.71 to 3.86 | 0.70 | 0.19 | 0.970 | F 50% |
| 28 | 3.77 to 3.91 | 0.73 | 0.20 | 0.969 | F 50% |
| 29 | 3.85 to 4.00 | 0.65 | 0.20 | 0.968 | F 51% |
| 30 | 3.94 to 4.07 | 0.65 | 0.18 | 0.967 | F 51% |
| 31 | 4.00 to 4.12 | 0.62 | 0.16 | 0.966 | F 52% |
| 32 | 4.06 to 4.19 | 0.62 | 0.17 | 0.965 | F 53% |
| 33 | 4.13 to 4.23 | 0.56 | 0.17 | 0.964 | F 58% |
| 34 | 4.17 to 4.32 | 0.57 | 0.14 | 0.962 | F 60% |
| 35 | 4.26 to 4.38 | 0.64 | 0.15 | 0.961 | F 60% |
| 36 | 4.32 to 4.47 | 0.67 | 0.15 | 0.960 | F 57% |
| 37 | 4.41 to 4.53 | 0.60 | 0.20 | 0.958 | F 59% |
| 38 | 4.48 to 4.58 | 0.63 | 0.18 | 0.957 | F 61% |
| 39 | 4.55 to 4.66 | 0.67 | 0.16 | 0.956 | F 62% |
| 40 | 4.61 to 4.76 | 0.58 | 0.17 | 0.955 | F 61% |
| 41 | 4.70 to 4.84 | 0.64 | 0.16 | 0.953 | F 63% |
| 42 | 4.76 to 4.89 | 0.61 | 0.15 | 0.952 | F 64% |
| 43 | 4.83 to 4.97 | 0.61 | 0.15 | 0.950 | F 65% |
| 44 | 4.88 to 5.02 | 0.65 | 0.18 | 0.949 | F 65% |
| 45 | 4.92 to 5.09 | 0.66 | 0.20 | 0.948 | F 64% |
| 46 | 4.97 to 5.16 | 0.62 | 0.17 | 0.947 | F 64% |
| 47 | 5.11 to 5.23 | 0.55 | 0.16 | 0.945 | F 62% |
| 48 | 5.17 to 5.32 | 0.52 | 0.19 | 0.943 | F 63% |
| 49 | 5.22 to 5.39 | 0.56 | 0.20 | 0.942 | F 62% |
| 50 | 5.32 to 5.45 | 0.59 | 0.15 | 0.940 | F 64% |
| 51 | 5.38 to 5.56 | 0.58 | 0.14 | 0.939 | F 63% |
| 52 | 5.45 to 5.61 | 0.62 | 0.15 | 0.937 | F 64% |
| 53 | 5.54 to 5.70 | 0.61 | 0.16 | 0.936 | F 65% |
| 54 | 5.59 to 5.74 | 0.61 | 0.17 | 0.934 | F 63% |
| 55 | 5.67 to 5.85 | 0.64 | 0.18 | 0.932 | F 61% |
| 56 | 5.75 to 5.92 | 0.57 | 0.22 | 0.931 | F 63% |
| 57 | 5.81 to 6.00 | 0.60 | 0.19 | 0.929 | F 63% |
| 58 | 5.86 to 6.03 | 0.62 | 0.21 | 0.928 | F 63% |
| 59 | 5.94 to 6.11 | 0.66 | 0.17 | 0.926 | F 61% |
| 60 | 6.05 to 6.17 | 0.63 | 0.14 | 0.924 | F 62% |
| 61 | 6.11 to 6.26 | 0.61 | 0.16 | 0.922 | F 64% |
| 62 | 6.17 to 6.34 | 0.57 | 0.19 | 0.921 | F 65% |
| 63 | 6.25 to 6.41 | 0.62 | 0.21 | 0.919 | F 65% |
| 64 | 6.31 to 6.47 | 0.51 | 0.18 | 0.917 | F 65% |
| 65 | 6.40 to 6.54 | 0.54 | 0.17 | 0.915 | F 67% |
| 66 | 6.50 to 6.65 | 0.54 | 0.19 | 0.913 | F 66% |
| 67 | 6.54 to 6.73 | 0.54 | 0.22 | 0.911 | F 66% |
| 68 | 6.64 to 6.80 | 0.69 | 0.15 | 0.909 | F 64% |
| 69 | 6.70 to 6.86 | 0.72 | 0.17 | 0.907 | F 66% |
| 70 | 6.81 to 6.95 | 0.72 | 0.16 | 0.905 | F 68% |
| 71 | 6.83 to 7.01 | 0.78 | 0.16 | 0.903 | F 69% |
| 72 | 6.96 to 7.13 | 0.79 | 0.19 | 0.901 | F 68% |
| 73 | 7.05 to 7.20 | 0.79 | 0.22 | 0.898 | F 69% |
| 74 | 7.13 to 7.28 | 0.85 | 0.19 | 0.896 | F 68% |
| 75 | 7.21 to 7.39 | 0.87 | 0.13 | 0.894 | F 69% |
| 76 | 7.30 to 7.46 | 0.80 | 0.15 | 0.892 | F 72% |
| 77 | 7.39 to 7.53 | 0.82 | 0.15 | 0.889 | F 72% |
| 78 | 7.46 to 7.62 | 0.85 | 0.15 | 0.887 | F 73% |
| 79 | 7.55 to 7.70 | 0.89 | 0.13 | 0.885 | F 72% |
| 80 | 7.60 to 7.79 | 0.88 | 0.13 | 0.882 | F 71% |
| 81 | 7.71 to 7.87 | 0.84 | 0.16 | 0.880 | F 71% |
| 82 | 7.80 to 7.99 | 0.90 | 0.16 | 0.878 | F 71% |
| 83 | 7.89 to 8.05 | 0.88 | 0.15 | 0.875 | F 71% |
| 84 | 7.98 to 8.17 | 0.81 | 0.15 | 0.871 | F 71% |
| 85 | 8.09 to 8.26 | 0.89 | 0.19 | 0.868 | F 69% |
| 86 | 8.19 to 8.36 | 0.95 | 0.14 | 0.866 | F 75% |
| 87 | 8.29 to 8.47 | 0.95 | 0.11 | 0.863 | F 75% |
| 88 | 8.38 to 8.61 | 0.98 | 0.14 | 0.860 | F 74% |
| 89 | 8.48 to 8.67 | 1.05 | 0.17 | 0.857 | F 71% |
| 90 | 8.54 to 8.75 | 1.07 | 0.16 | 0.854 | F 70% |
| 91 | 8.66 to 8.86 | 1.12 | 0.19 | 0.851 | F 73% |
| 92 | 8.70 to 8.94 | 1.18 | 0.23 | 0.849 | F 76% |
| 93 | 8.82 to 9.02 | 1.13 | 0.19 | 0.846 | F 73% |
| 94 | 8.91 to 9.14 | 1.11 | 0.16 | 0.843 | F 72% |
| 95 | 9.00 to 9.29 | 1.17 | 0.12 | 0.839 | F 72% |
| 96 | 9.09 to 9.40 | 1.10 | 0.13 | 0.835 | F 72% |
| 97 | 9.18 to 9.53 | 1.08 | 0.10 | 0.832 | F 70% |
| 98 | 9.26 to 9.69 | 1.06 | 0.15 | 0.828 | F 64% |
| 99 | 9.41 to 9.75 | 0.92 | 0.15 | 0.825 | F 64% |
| 100 | 9.48 to 9.83 | 0.99 | 0.15 | 0.823 | F 65% |
| 101 | 9.60 to 9.94 | 1.03 | 0.12 | 0.819 | F 62% |
| 102 | 9.71 to 10.03 | 1.00 | 0.15 | 0.815 | F 64% |
| 103 | 9.87 to 10.16 | 1.02 | 0.16 | 0.811 | F 67% |
| 104 | 9.91 to 10.33 | 1.06 | 0.11 | 0.807 | F 66% |
| 105 | 10.06 to 10.43 | 1.07 | 0.12 | 0.803 | F 60% |
| 106 | 10.19 to 10.59 | 1.11 | 0.12 | 0.799 | F 63% |
| 107 | 10.30 to 10.74 | 1.10 | 0.11 | 0.795 | F 65% |
| 108 | 10.41 to 10.85 | 1.11 | 0.14 | 0.790 | F 62% |
| 109 | 10.57 to 11.00 | 1.03 | 0.18 | 0.784 | F 58% |
| 110 | 10.76 to 11.15 | 1.09 | 0.18 | 0.780 | F 56% |
| 111 | 10.90 to 11.26 | 1.18 | 0.16 | 0.775 | F 53% |
| 112 | 10.99 to 11.38 | 1.18 | 0.14 | 0.772 | F 53% |
| 113 | 11.17 to 11.44 | 1.19 | 0.12 | 0.768 | F 58% |
| 114 | 11.30 to 11.60 | 1.26 | 0.14 | 0.762 | F 58% |
| 115 | 11.47 to 11.69 | 1.22 | 0.17 | 0.757 | F 55% |
| 116 | 11.57 to 11.79 | 1.31 | 0.21 | 0.753 | F 58% |
| 117 | 11.75 to 11.92 | 1.24 | 0.14 | 0.748 | F 55% |
| 118 | 11.87 to 12.07 | 1.22 | 0.13 | 0.743 | F 56% |
| 119 | 11.96 to 12.28 | 1.18 | 0.13 | 0.738 | F 56% |
| 120 | 12.14 to 12.39 | 1.28 | 0.12 | 0.733 | F 55% |
| 121 | 12.28 to 12.53 | 1.25 | 0.15 | 0.728 | F 55% |
| 122 | 12.40 to 12.67 | 1.26 | 0.11 | 0.724 | F 55% |
| 123 | 12.57 to 12.81 | 1.25 | 0.09 | 0.717 | F 57% |
| 124 | 12.73 to 12.96 | 1.21 | 0.11 | 0.712 | F 56% |
| 125 | 12.85 to 13.11 | 1.11 | 0.09 | 0.706 | F 54% |
| 126 | 13.00 to 13.22 | 1.10 | 0.09 | 0.702 | F 52% |
| 127 | 13.13 to 13.34 | 1.10 | 0.07 | 0.697 | F 57% |
| 128 | 13.32 to 13.52 | 1.04 | 0.09 | 0.690 | F 56% |
| 129 | 13.41 to 13.69 | 1.02 | 0.11 | 0.686 | F 56% |
| 130 | 13.56 to 13.83 | 1.05 | 0.12 | 0.680 | F 62% |
| 131 | 13.65 to 14.00 | 1.11 | 0.15 | 0.674 | F 67% |
| 132 | 13.75 to 14.13 | 1.06 | 0.11 | 0.670 | F 66% |
| 133 | 13.88 to 14.28 | 1.08 | 0.11 | 0.666 | F 69% |
| 134 | 13.98 to 14.42 | 1.10 | 0.12 | 0.661 | F 63% |
| 135 | 14.12 to 14.54 | 1.10 | 0.09 | 0.656 | F 66% |
| 136 | 14.25 to 14.65 | 1.07 | 0.12 | 0.650 | F 64% |
| 137 | 14.46 to 14.78 | 1.04 | 0.09 | 0.644 | F 59% |
| 138 | 14.69 to 14.95 | 1.03 | 0.07 | 0.638 | F 64% |
| 139 | 14.87 to 15.11 | 1.01 | 0.07 | 0.633 | F 67% |
| 140 | 14.99 to 15.20 | 0.98 | 0.09 | 0.628 | F 66% |
| 141 | 15.16 to 15.37 | 0.97 | 0.09 | 0.622 | F 65% |
| 142 | 15.33 to 15.51 | 1.02 | 0.12 | 0.616 | F 60% |
| 143 | 15.46 to 15.71 | 1.01 | 0.11 | 0.610 | F 56% |
| 144 | 15.66 to 16.07 | 0.94 | 0.08 | 0.601 | F 58% |
| 145 | 15.84 to 16.19 | 0.95 | 0.05 | 0.594 | F 58% |
| 146 | 16.10 to 16.36 | 0.96 | 0.05 | 0.588 | F 57% |
| 147 | 16.27 to 16.73 | 0.97 | 0.06 | 0.578 | F 53% |
| 148 | 16.63 to 17.24 | 0.84 | 0.04 | 0.558 | O 47% |
| 149 | 16.91 to 17.58 | 0.85 | 0.05 | 0.548 | O 44% |
| 150 | 17.72 to 18.07 | 0.96 | 0.02 | 0.527 | O 79% |

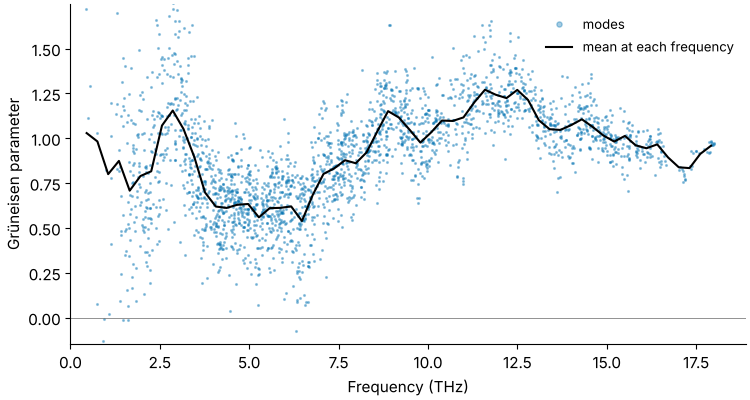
The volume Grüneisen parameters of 2,500 modes of F3 picked at random from the mesh, of which 12 lie outside the plot. A positive one softens as the crystal swells. Modes with a negative one hold 0.2% of the heat capacity at 300 K.

#### Expansion to first order

Warming at a fixed cell builds up a thermal pressure, positive in compression, whose slope with temperature is Σ c·γᵢ/V over the modes, where c is a mode's heat capacity. Letting the cell yield turns that into α = S·Σ c·γ/V. At 300 K, Cv = 2.5584 k per atom and V = 12.592 Å³ per atom, so Cv/V = 2.8052 MPa/K.

| Direction | γ, weighted by heat capacity | Thermal pressure's slope (MPa/K) | α (10⁻⁶/K) |
| --- | --- | --- | --- |
| xx | 0.797 | 2.235 | 7.49 |
| yy | 0.784 | 2.200 | 9.69 |
| zz | 1.041 | 2.919 | 16.53 |
| yz | 0.075 | 0.210 | 9.10 |
| xz | −0.016 | −0.045 | −0.34 |
| xy | −0.093 | −0.260 | −10.91 |

The first three add up to a volume coefficient of 33.7×10⁻⁶/K, and the shears are engineering strains. The tensor's principal values are 2.4, 11.8, 19.5×10⁻⁶/K. Zero-point motion alone swells the static cell by 0.83% in volume. The heat capacity at constant pressure adds T·V·α·C·α, which is 0.0249 k per atom at 300 K.

| T (K) | γ = αBV/Cv | α along a (10⁻⁶/K) | along b | along c | α volume | Volume over the static one (%) | Cp (J/(K mol of atoms)) |
| --- | --- | --- | --- | --- | --- | --- | --- |
| 30 | 0.854 | 0.48 | 0.22 | 2.10 | 2.37 | 0.833 | 1.528 |
| 40 | 0.835 | 0.71 | 0.48 | 3.56 | 4.17 | 0.837 | 2.750 |
| 50 | 0.815 | 0.91 | 0.85 | 4.99 | 6.06 | 0.842 | 4.091 |
| 75 | 0.797 | 1.45 | 2.03 | 8.19 | 10.79 | 0.863 | 7.462 |
| 100 | 0.806 | 2.23 | 3.31 | 10.78 | 15.34 | 0.895 | 10.487 |
| 125 | 0.821 | 3.16 | 4.50 | 12.82 | 19.42 | 0.939 | 13.043 |
| 150 | 0.835 | 4.09 | 5.54 | 14.40 | 22.89 | 0.992 | 15.139 |
| 200 | 0.854 | 5.64 | 7.11 | 16.53 | 28.08 | 1.120 | 18.191 |
| 250 | 0.865 | 6.73 | 8.17 | 17.81 | 31.47 | 1.270 | 20.167 |
| 300 | 0.872 | 7.49 | 8.87 | 18.62 | 33.70 | 1.433 | 21.479 |
| 350 | 0.876 | 8.01 | 9.35 | 19.15 | 35.22 | 1.606 | 22.384 |
| 400 | 0.879 | 8.38 | 9.69 | 19.51 | 36.29 | 1.785 | 23.033 |
| 450 | 0.881 | 8.66 | 9.93 | 19.78 | 37.06 | 1.968 | 23.516 |
| 500 | 0.883 | 8.86 | 10.12 | 19.97 | 37.63 | 2.155 | 23.887 |
| 600 | 0.885 | 9.14 | 10.37 | 20.22 | 38.41 | 2.535 | 24.421 |
| 700 | 0.886 | 9.31 | 10.52 | 20.38 | 38.89 | 2.922 | 24.792 |
| 800 | 0.887 | 9.43 | 10.62 | 20.49 | 39.21 | 3.313 | 25.070 |
| 900 | 0.887 | 9.51 | 10.70 | 20.56 | 39.44 | 3.706 | 25.294 |
| 1000 | 0.888 | 9.56 | 10.75 | 20.61 | 39.60 | 4.101 | 25.482 |

Under 30 K the mesh is too coarse for the few modes that count.

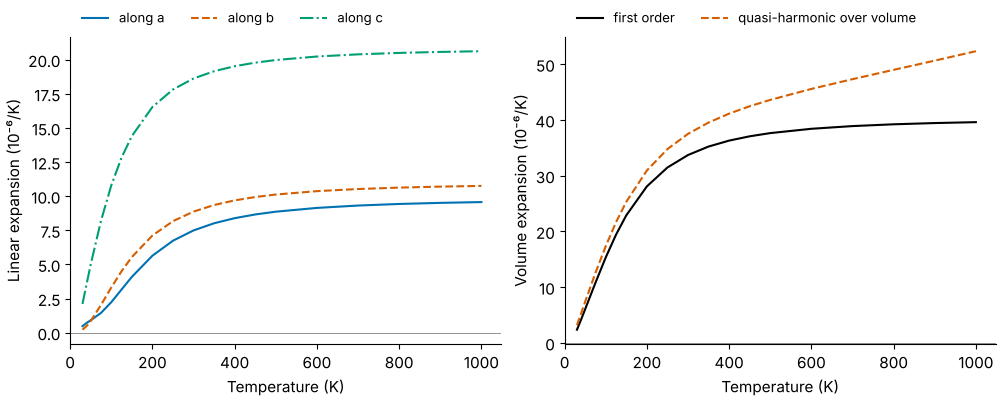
The coefficients of thermal expansion of F3, along the conventional cell's axes to first order (left) and of its volume (right). The quasi-harmonic curve ends where its least free energy leaves the volumes in the fit, or at 1,000 K.

#### The quasi-harmonic approximation over volume

At each of these volumes the cell's shape and the atoms were relaxed in the static potential, and the phonons were calculated again. Energies are in meV per atom, the static one being measured from the static minimum.

| Change (%) | Volume (Å³/atom) | Static energy | Static pressure (GPa) | Lowest mode (THz) | Mean (THz) | Phonons' free energy at 0 K | 300 K | 600 K | 900 K | In the fit |
| --- | --- | --- | --- | --- | --- | --- | --- | --- | --- | --- |
| −3.5 | 12.151 | 3.79 | 2.865 | 0.32 | 8.325 | 51.65 | 16.18 | −85.75 | −225.99 | yes |
| −2.0 | 12.340 | 1.20 | 1.553 | 0.32 | 8.200 | 50.87 | 14.92 | −87.95 | −229.20 | yes |
| −1.0 | 12.466 | 0.29 | 0.751 | 0.32 | 8.121 | 50.38 | 14.11 | −89.36 | −231.25 | yes |
| 0.0 | 12.592 | 0.00 | 0.000 | 0.31 | 8.044 | 49.90 | 13.31 | −90.76 | −233.30 | yes |
| 1.0 | 12.718 | 0.28 | −0.699 | 0.30 | 7.967 | 49.42 | 12.44 | −92.32 | −235.58 | yes |
| 2.0 | 12.844 | 1.08 | −1.341 | 0.30 | 7.893 | 48.97 | 11.60 | −93.84 | −237.81 | yes |
| 3.5 | 13.033 | 3.18 | −2.206 | 0.28 | 7.792 | 48.34 | 10.40 | −95.99 | −240.97 | yes |
| 5.0 | 13.222 | 6.23 | −2.944 | 0.27 | 7.698 | 47.75 | 9.19 | −98.20 | −244.22 | yes |
| 7.0 | 13.473 | 11.54 | −3.789 | 0.27 | 7.587 | 47.07 | 7.86 | −100.63 | −247.79 | yes |
| 9.5 | 13.788 | 19.81 | −4.594 | 0.25 | 7.464 | 46.30 | 6.07 | −103.96 | −252.72 | yes |

The static energy is fitted by a third-order Birch–Murnaghan curve, which gives the calculated pressures within 0.06 GPa, and the phonons' free energy by a parabola, which misses it at 300 K by at most 0.095 meV per atom. Their sum F is least at the equilibrium volume. There B = V·∂²F/∂V², α = (∂s/∂V)/B with s the entropy, and Cp = Cv + T·V·B·α².

| T (K) | Volume (Å³/atom) | B (GPa) | α volume (10⁻⁶/K) | The same to first order | Cp (J/(K mol of atoms)) |
| --- | --- | --- | --- | --- | --- |
| 0 | 12.6943 | 70.4 | 0.0 | 0.0 | 0.000 |
| 50 | 12.6959 | 70.3 | 7.4 | 6.1 | 4.148 |
| 75 | 12.6992 | 70.0 | 12.6 | 10.8 | 7.537 |
| 100 | 12.7037 | 69.7 | 17.4 | 15.3 | 10.578 |
| 125 | 12.7102 | 69.4 | 21.7 | 19.4 | 13.145 |
| 150 | 12.7176 | 69.0 | 25.3 | 22.9 | 15.246 |
| 200 | 12.7356 | 68.1 | 30.9 | 28.1 | 18.297 |
| 250 | 12.7565 | 67.3 | 34.8 | 31.5 | 20.267 |
| 300 | 12.7798 | 66.4 | 37.5 | 33.7 | 21.575 |
| 350 | 12.8043 | 65.4 | 39.5 | 35.2 | 22.477 |
| 400 | 12.8301 | 64.5 | 41.1 | 36.3 | 23.126 |
| 450 | 12.8571 | 63.6 | 42.5 | 37.1 | 23.610 |
| 500 | 12.8846 | 62.6 | 43.6 | 37.6 | 23.986 |
| 600 | 12.9423 | 60.7 | 45.6 | 38.4 | 24.536 |
| 700 | 13.0024 | 58.8 | 47.3 | 38.9 | 24.929 |
| 800 | 13.0654 | 56.9 | 49.0 | 39.2 | 25.240 |
| 900 | 13.1305 | 55.0 | 50.6 | 39.4 | 25.504 |
| 1000 | 13.1984 | 53.1 | 52.3 | 39.6 | 25.741 |

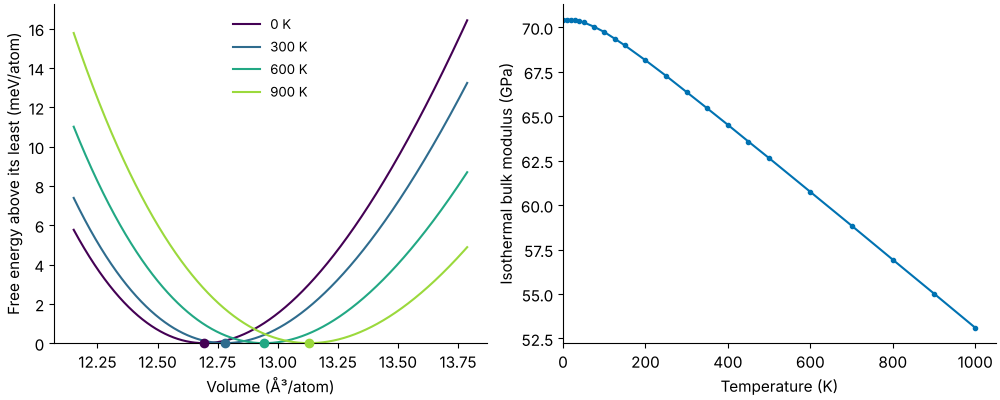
The fitted quasi-harmonic free energy of F3 against volume, each curve measured from its own lowest value, with a dot on each minimum that lies inside the range (left). The bulk modulus is the curvature at the minimum (right).

#### Error bars

The first-order calculation was repeated with a supercell of 1500 atoms, a mesh of 6×4×4 and strains of ±1.0%. Its lowest mode is 0.37 THz. At 300 K the two runs give the following.

| Run | α along a (10⁻⁶/K) | along b | along c | α volume | γ = αBV/Cv | Static B (GPa) | Cp (J/(K mol of atoms)) | Entropy (J/(K mol of atoms)) |
| --- | --- | --- | --- | --- | --- | --- | --- | --- |
| Main | 7.49 | 8.87 | 18.62 | 33.70 | 0.87 | 72.57 | 21.48 | 24.80 |
| Repeated | 7.20 | 9.14 | 18.65 | 33.73 | 0.87 | 72.41 | 21.48 | 24.81 |

The fit over volume was repeated without an outer volume.

| Fit | B (GPa) | α volume (10⁻⁶/K) |
| --- | --- | --- |
| All volumes | 66.35 | 37.50 |
| Without the smallest | 67.12 | 37.57 |
| Without the largest | 66.22 | 37.63 |

| Value | Source | Arithmetic | Change |
| --- | --- | --- | --- |
| Volume expansion, first order (10⁻⁶/K) | supercell, mesh and strain | 33.73 − 33.70 | 0.03 |
| Volume expansion, first order (10⁻⁶/K) | the two theories | 37.50 − 33.70 | 3.80 |
| Volume expansion, quasi-harmonic over volume (10⁻⁶/K) | the two theories | 33.70 − 37.50 | −3.80 |
| Volume expansion, quasi-harmonic over volume (10⁻⁶/K) | the fit's range | 37.63 − 37.50 | 0.13 |
| Grüneisen parameter, αBV/Cv | supercell, mesh and strain | 0.87 − 0.87 | 0.00 |
| Grüneisen parameter, αBV/Cv | the two theories | 3.80 × 0.0259, which is BV/Cv in 10⁶ K | 0.10 |
| Cp (J/(K mol of atoms)) | supercell, mesh and strain | 21.48 − 21.48 | 0.00 |
| Cp (J/(K mol of atoms)) | the expansion's bar | 2 × 3.80/33.70 × 0.21, which is Cp − Cv | 0.05 |
| Vibrational entropy (J/(K mol of atoms)) | supercell, mesh and strain | 24.81 − 24.80 | 0.01 |
| Static bulk modulus (GPa) | supercell, mesh and strain | 72.41 − 72.57 | −0.16 |
| Bulk modulus, quasi-harmonic over volume (GPa) | the fit's range | 67.12 − 66.35 | 0.77 |

A value's bar is the root of the sum of the squares of its changes, and at least one in the last place that is printed.

### The polymorph's values

| At 300 K | Value | Error bar | The bar covers |
| --- | --- | --- | --- |
| Volume expansion, first order (10⁻⁶/K) | 33.7 | ±3.8 | supercell, mesh and strain; the two theories |
| Volume expansion, quasi-harmonic over volume (10⁻⁶/K) | 37.5 | ±3.8 | the two theories; the fit's range |
| Grüneisen parameter, αBV/Cv | 0.87 | ±0.10 | supercell, mesh and strain; the two theories |
| Cp (J/(K mol of atoms)) | 21.48 | ±0.05 | supercell, mesh and strain; the expansion's bar |
| Vibrational entropy (J/(K mol of atoms)) | 24.80 | ±0.01 | supercell, mesh and strain |
| Static bulk modulus (GPa) | 72.6 | ±0.2 | supercell, mesh and strain |
| Bulk modulus, quasi-harmonic over volume (GPa) | 66.4 | ±0.8 | the fit's range |
| Cp (J/(g K)) | 0.586 | ±0.001 | supercell, mesh and strain; the expansion's bar |
| Debye temperature of the hot limit, from the mean square frequency (K) | 564 | not calculated | nothing |

The linear expansion of F3 at 300 K, to first order and in 10⁻⁶/K, is:

| Run | Along a | Along b | Along c | Least principal value | Middle | Greatest |
| --- | --- | --- | --- | --- | --- | --- |
| Main | 7.5 | 8.9 | 18.6 | 2.4 | 11.8 | 19.5 |
| Repeated with other settings | 7.2 | 9.1 | 18.6 | 2.9 | 11.7 | 19.1 |

As a test, six supercells were drawn from the harmonic phonons' own distribution of displacements, with zero-point motion. This is the rms force that the harmonic constants miss in them, as a share of the whole, at the first of 100, 300 and 600 K where it passes 40%. The test's supercell is smaller than the phonons', and has harmonic constants of its own. A large share need not shift an element's mean frequency much.

| T (K) | All atoms of F3 | O | F | Mg | Zn | Sn |
| --- | --- | --- | --- | --- | --- | --- |
| 600 | 50% | 35% | 51% | 39% | 59% | 44% |

No bar covers anharmonicity beyond the quasi-harmonic level or the functional's error. In F3 50% of the rms force at 600 K isn't harmonic, so its values at that temperature and above are rough. No separate long-range electric term is added to the phonons, so the splitting of longitudinal from transverse optical modes is missing at Γ and rough near it. Values above room temperature assume that the phase survives.

## Powder patterns and thermal motion of polymorph F3

DFT here is VASP in r²SCAN+rVV10.

The phonons here are calculated in the learned interatomic potential that was used for the structure search.

A powder pattern is how a laboratory would recognise the phase. The lines' places follow from the cell by Bragg's law, λ = 2d sin θ, and their strengths from the structure factor F = Σ f·exp(−2π² g·U·g)·exp(2πi g·r), summed over the atoms. Here g is the reciprocal vector of length 1/d, r an atom's place, U its tensor of mean square displacements, and f its scattering strength. For X-rays f starts at the atomic number and falls with sin θ/λ, and for neutrons it's a fixed length, which doesn't grow with the atomic number. Both come from standard tables for neutral, natural atoms. The wavelength is set to λ = 1.5406 Å (copper Kα₁) throughout.

Polymorph F3's values are those of ordering F3-1 (P1, 50 atoms) alone. It stands for 100% of the weight at 300 K, which is its own and that of any other orderings that weren't calculated and are assigned to it. It is periodic, so disorder among the sites isn't included.

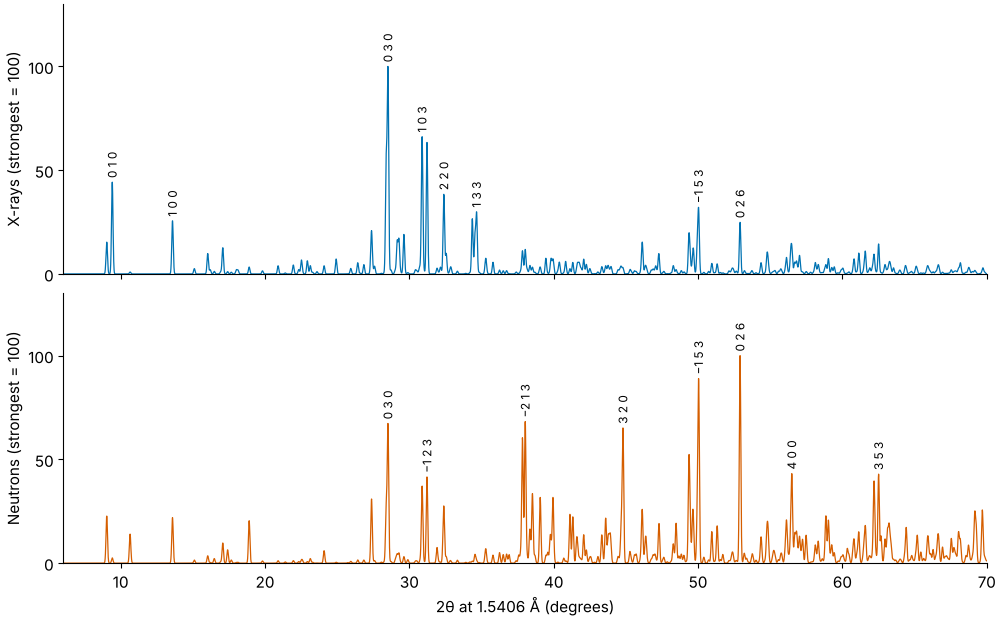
The calculated powder pattern of F3, for X-rays (top) and neutrons (bottom). Lines are given a full width of 0.12°, and some strong peaks are labelled, in the conventional cell of F3, by the reflection that adds the most at their top.

### Polymorph F3

DFT's static cell, in P1, has a = 6.500, b = 9.936 and c = 10.304 Å, with α = 70.6°, β = 89.7° and γ = 86.2°. The thermal strain comes from the learned potential's phonons in twelve strained cells. To first order it is the elastic compliance times Σ E·γ/V, where E is a mode's energy with its zero-point part, γ its Grüneisen tensor and V the volume. At 300 K that gives 0.38%, 0.40% and 0.70% along a, b and c. The cell then has a = 6.524, b = 9.976 and c = 10.376 Å, with α = 70.5°, β = 89.8° and γ = 86.3°, which is 1.4% larger in volume. The fractional coordinates are left as DFT's.

#### Thermal motion

An atom of mass m has U = Σ E·e·e*/(m·ω²), averaged over the mesh's wave vectors and summed over the branches, where E is a mode's energy with its zero-point part and e the atom's part of its eigenvector. These come from the learned potential's harmonic phonons, on a mesh of 8×6×6. A finite mesh misses a little of the longest waves' motion. At 300 K the distinct sites have the following, in Å², with B = 8π²U for the mean.

| Element and Wyckoff letter | x | y | z | Least U | Middle | Greatest | Mean U | B |
| --- | --- | --- | --- | --- | --- | --- | --- | --- |
| O a | 0.4124 | 0.5646 | 0.1371 | 0.0070 | 0.0090 | 0.0097 | 0.0086 | 0.68 |
| O a | 0.4129 | 0.5485 | 0.8177 | 0.0066 | 0.0081 | 0.0100 | 0.0082 | 0.65 |
| O a | 0.3981 | 0.5497 | 0.4786 | 0.0082 | 0.0092 | 0.0113 | 0.0096 | 0.76 |
| O a | 0.1960 | 0.3856 | 0.7134 | 0.0063 | 0.0083 | 0.0095 | 0.0081 | 0.64 |
| F a | 0.8546 | 0.4858 | 0.1290 | 0.0065 | 0.0095 | 0.0158 | 0.0106 | 0.84 |
| F a | 0.8775 | 0.4845 | 0.8690 | 0.0063 | 0.0121 | 0.0186 | 0.0123 | 0.97 |
| F a | 0.5944 | 0.3267 | 0.3569 | 0.0076 | 0.0116 | 0.0179 | 0.0124 | 0.98 |
| F a | 0.1972 | 0.3716 | 0.0416 | 0.0064 | 0.0098 | 0.0169 | 0.0110 | 0.87 |
| F a | 0.3894 | 0.1377 | 0.2735 | 0.0072 | 0.0105 | 0.0132 | 0.0103 | 0.81 |
| F a | 0.3945 | 0.1289 | 0.9655 | 0.0067 | 0.0098 | 0.0134 | 0.0099 | 0.78 |
| F a | 0.7359 | 0.0251 | 0.1572 | 0.0064 | 0.0086 | 0.0128 | 0.0093 | 0.73 |
| F a | 0.9318 | 0.2179 | 0.2496 | 0.0070 | 0.0092 | 0.0123 | 0.0095 | 0.75 |
| F a | 0.8633 | 0.7983 | 0.7260 | 0.0099 | 0.0137 | 0.0241 | 0.0159 | 1.26 |
| F a | 0.5438 | 0.7524 | 0.8990 | 0.0074 | 0.0095 | 0.0207 | 0.0125 | 0.99 |
| F a | 0.5976 | 0.3187 | 0.0479 | 0.0069 | 0.0099 | 0.0143 | 0.0104 | 0.82 |
| F a | 0.1453 | 0.9651 | 0.8802 | 0.0073 | 0.0128 | 0.0217 | 0.0139 | 1.10 |
| F a | 0.4644 | 0.8518 | 0.0894 | 0.0066 | 0.0110 | 0.0155 | 0.0110 | 0.87 |
| F a | 0.5099 | 0.7698 | 0.5923 | 0.0072 | 0.0112 | 0.0159 | 0.0114 | 0.90 |
| F a | 0.9418 | 0.2065 | 0.9357 | 0.0075 | 0.0096 | 0.0131 | 0.0101 | 0.79 |
| F a | 0.8956 | 0.7889 | 0.0806 | 0.0073 | 0.0136 | 0.0185 | 0.0132 | 1.04 |
| F a | 0.1659 | 0.4120 | 0.3251 | 0.0072 | 0.0143 | 0.0176 | 0.0130 | 1.03 |
| F a | 0.7896 | 0.5575 | 0.6185 | 0.0073 | 0.0107 | 0.0185 | 0.0122 | 0.96 |
| F a | 0.7317 | 0.0079 | 0.8726 | 0.0071 | 0.0102 | 0.0174 | 0.0116 | 0.91 |
| F a | 0.7183 | 0.0246 | 0.4534 | 0.0073 | 0.0101 | 0.0166 | 0.0113 | 0.89 |
| F a | 0.5003 | 0.0025 | 0.6707 | 0.0099 | 0.0132 | 0.0158 | 0.0130 | 1.03 |
| F a | 0.6130 | 0.3051 | 0.7374 | 0.0075 | 0.0130 | 0.0183 | 0.0129 | 1.02 |
| F a | 0.7692 | 0.5790 | 0.3191 | 0.0069 | 0.0110 | 0.0187 | 0.0122 | 0.96 |
| F a | 0.8837 | 0.8021 | 0.3906 | 0.0079 | 0.0157 | 0.0178 | 0.0138 | 1.09 |
| F a | 0.9125 | 0.3202 | 0.5358 | 0.0077 | 0.0195 | 0.0266 | 0.0179 | 1.42 |
| F a | 0.4540 | 0.8559 | 0.3404 | 0.0065 | 0.0117 | 0.0153 | 0.0111 | 0.88 |
| F a | 0.1311 | 0.9877 | 0.4707 | 0.0071 | 0.0128 | 0.0196 | 0.0132 | 1.04 |
| F a | 0.1275 | 0.9917 | 0.1692 | 0.0060 | 0.0083 | 0.0138 | 0.0094 | 0.74 |
| Mg a | 0.9298 | 0.0039 | 0.3174 | 0.0065 | 0.0073 | 0.0078 | 0.0072 | 0.57 |
| Mg a | 0.8970 | 0.3314 | 0.0489 | 0.0062 | 0.0067 | 0.0077 | 0.0069 | 0.54 |
| Mg a | 0.4340 | 0.0118 | 0.1620 | 0.0065 | 0.0068 | 0.0070 | 0.0068 | 0.54 |
| Mg a | 0.8725 | 0.3760 | 0.3362 | 0.0066 | 0.0072 | 0.0095 | 0.0078 | 0.61 |
| Mg a | 0.9374 | 0.9942 | 0.0163 | 0.0062 | 0.0074 | 0.0075 | 0.0070 | 0.56 |
| Zn a | 0.4143 | 0.3494 | 0.1989 | 0.0064 | 0.0077 | 0.0112 | 0.0084 | 0.67 |
| Zn a | 0.3964 | 0.3382 | 0.8805 | 0.0059 | 0.0078 | 0.0115 | 0.0084 | 0.66 |
| Zn a | 0.6729 | 0.6427 | 0.7681 | 0.0072 | 0.0078 | 0.0086 | 0.0079 | 0.62 |
| Zn a | 0.6702 | 0.6670 | 0.1109 | 0.0067 | 0.0075 | 0.0103 | 0.0082 | 0.65 |
| Zn a | 0.4274 | 0.9785 | 0.4755 | 0.0063 | 0.0085 | 0.0110 | 0.0086 | 0.68 |
| Zn a | 0.4417 | 0.9653 | 0.8779 | 0.0068 | 0.0084 | 0.0099 | 0.0084 | 0.66 |
| Zn a | 0.9054 | 0.3510 | 0.7274 | 0.0059 | 0.0083 | 0.0106 | 0.0083 | 0.66 |
| Zn a | 0.6510 | 0.6794 | 0.4442 | 0.0066 | 0.0077 | 0.0091 | 0.0078 | 0.62 |
| Sn a | 0.8596 | 0.0207 | 0.6584 | 0.0082 | 0.0101 | 0.0135 | 0.0106 | 0.84 |
| Sn a | 0.2336 | 0.6371 | 0.9485 | 0.0077 | 0.0082 | 0.0155 | 0.0105 | 0.83 |
| Sn a | 0.3715 | 0.3192 | 0.5649 | 0.0072 | 0.0088 | 0.0165 | 0.0108 | 0.86 |
| Sn a | 0.2219 | 0.6466 | 0.2795 | 0.0081 | 0.0091 | 0.0105 | 0.0092 | 0.73 |
| Sn a | 0.2092 | 0.6196 | 0.6310 | 0.0073 | 0.0084 | 0.0092 | 0.0083 | 0.66 |

| T (K) | Mean U of O | Mean U of F | Mean U of Mg | Mean U of Zn | Mean U of Sn |
| --- | --- | --- | --- | --- | --- |
| 0 | 0.0032 | 0.0041 | 0.0026 | 0.0019 | 0.0016 |
| 100 | 0.0043 | 0.0055 | 0.0034 | 0.0032 | 0.0036 |
| 200 | 0.0063 | 0.0085 | 0.0052 | 0.0057 | 0.0067 |
| 300 | 0.0086 | 0.0120 | 0.0071 | 0.0082 | 0.0099 |
| 400 | 0.0110 | 0.0156 | 0.0092 | 0.0109 | 0.0131 |
| 600 | 0.0160 | 0.0229 | 0.0135 | 0.0162 | 0.0196 |
| 900 | 0.0237 | 0.0341 | 0.0200 | 0.0242 | 0.0294 |

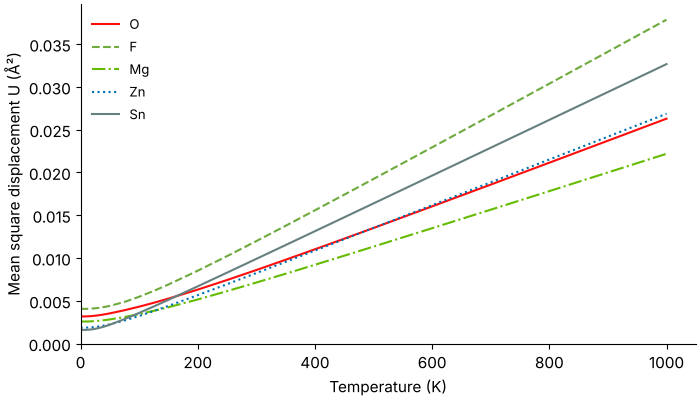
The harmonic mean square displacement along one direction in F3, averaged over directions and over each element's atoms. What remains at 0 K is zero-point motion.

#### The strongest X-ray line, worked through

For 0 3 0, d = 3.1273 Å, so 2θ = 28.52° and sin θ/λ = 0.1599 per Å. Each element's sum is over its atoms in the calculated cell of 50, and holds their phases and thermal factors.

| Element | f (electrons) | Sum, real part | Imaginary part |
| --- | --- | --- | --- |
| O | 6.31 | −0.981 | −1.678 |
| F | 7.40 | 1.026 | 2.002 |
| Mg | 9.32 | 4.589 | 0.852 |
| Zn | 25.75 | 7.360 | −0.469 |
| Sn | 42.70 | 4.216 | −1.526 |

Adding f times each sum gives |F| = 418.8 electrons. The line's strength is |F|² times the number of equivalent reflections, 2, times the Lorentz and polarisation factor (1 + cos²2θ)/(sin²θ·cos θ) = 30.1. Neutrons have the same form without the factor 1 + cos²2θ.

#### Lines

From 2θ = 3.1° to 70°, 351 distinct reflections reach 1% of the strongest for X-rays or for neutrons. These are the 150 strongest. Reflections that overlap are listed apart.

| h k l | d (Å) | 2θ (°) | Equivalents | X-ray F (electrons) | X-ray strength (strongest = 100) | Neutron F (fm) | Neutron strength (strongest = 100) |
| --- | --- | --- | --- | --- | --- | --- | --- |
| 0 0 1 | 9.7782 | 9.04 | 2 | 51.2 | 15.8 | 17.7 | 23.1 |
| 0 1 0 | 9.3820 | 9.42 | 2 | 90.7 | 45.7 | 6.2 | 2.6 |
| 0 1 1 | 8.2970 | 10.65 | 2 | 14.9 | 1.0 | 16.4 | 14.2 |
| 1 0 0 | 6.5096 | 13.59 | 2 | 100.0 | 26.5 | 26.1 | 22.3 |
| 1 1 0 | 5.5237 | 16.03 | 2 | 73.2 | 10.1 | 12.3 | 3.6 |
| 1 −1 0 | 5.1886 | 17.08 | 2 | 88.6 | 13.0 | 21.7 | 9.8 |
| 0 1 2 | 5.0892 | 17.41 | 2 | 27.0 | 1.2 | 18.0 | 6.5 |
| 0 2 0 | 4.6910 | 18.90 | 2 | 50.5 | 3.4 | 34.9 | 20.8 |
| 1 −1 1 | 4.2455 | 20.91 | 2 | 61.0 | 4.1 | 9.2 | 1.2 |
| 1 0 −2 | 3.9446 | 22.52 | 2 | 84.6 | 6.7 | 10.2 | 1.3 |
| 1 0 2 | 3.8749 | 22.93 | 2 | 85.3 | 6.6 | 8.1 | 0.8 |
| 0 1 −2 | 3.8410 | 23.14 | 2 | 68.1 | 4.1 | 13.9 | 2.2 |
| 1 −2 0 | 3.6908 | 24.09 | 2 | 70.7 | 4.1 | 23.9 | 6.1 |
| 1 2 2 | 3.5691 | 24.93 | 2 | 99.0 | 7.4 | 6.6 | 0.4 |
| 1 1 −2 | 3.3704 | 26.42 | 2 | 91.3 | 5.6 | 13.3 | 1.6 |
| 0 3 1 | 3.3181 | 26.85 | 2 | 84.8 | 4.7 | 13.2 | 1.5 |
| 0 0 3 | 3.2594 | 27.34 | 2 | 82.2 | 4.2 | 7.8 | 0.5 |
| 2 0 0 | 3.2548 | 27.38 | 2 | 162.3 | 16.4 | 60.6 | 30.7 |
| 0 2 3 | 3.2306 | 27.59 | 2 | 79.2 | 3.8 | 12.3 | 1.2 |
| 2 1 0 | 3.1406 | 28.40 | 2 | 308.7 | 54.8 | 57.9 | 26.1 |
| 0 3 0 | 3.1273 | 28.52 | 2 | 418.8 | 100.0 | 93.0 | 66.8 |
| 1 1 3 | 3.0603 | 29.16 | 2 | 170.2 | 15.8 | 23.5 | 4.1 |
| −1 1 3 | 3.0479 | 29.28 | 2 | 175.9 | 16.7 | 25.5 | 4.8 |
| 2 −1 0 | 3.0134 | 29.62 | 2 | 193.5 | 19.7 | 21.1 | 3.2 |
| 1 3 0 | 2.8953 | 30.86 | 2 | 89.5 | 3.9 | 12.8 | 1.1 |
| 1 0 3 | 2.8931 | 30.88 | 2 | 366.9 | 64.7 | 74.3 | 36.7 |
| −1 2 3 | 2.8626 | 31.22 | 2 | 373.3 | 65.4 | 80.5 | 42.2 |
| 0 1 −3 | 2.8020 | 31.91 | 2 | 78.9 | 2.8 | 34.7 | 7.5 |
| 0 3 3 | 2.7657 | 32.34 | 2 | 81.6 | 2.9 | 32.6 | 6.5 |
| 2 2 0 | 2.7618 | 32.39 | 2 | 293.7 | 37.4 | 61.8 | 23.2 |
| 1 −3 0 | 2.7482 | 32.55 | 2 | 153.0 | 10.1 | 22.7 | 3.1 |
| 1 1 −3 | 2.6079 | 34.36 | 2 | 268.1 | 27.4 | 13.5 | 1.0 |
| 2 −2 0 | 2.5943 | 34.55 | 2 | 219.8 | 18.2 | 28.0 | 4.2 |
| 1 3 3 | 2.5860 | 34.66 | 2 | 271.7 | 27.7 | 12.9 | 0.9 |
| 1 −1 3 | 2.5408 | 35.30 | 2 | 124.3 | 5.6 | 32.3 | 5.4 |
| −1 3 3 | 2.5067 | 35.79 | 2 | 128.7 | 5.8 | 27.0 | 3.7 |
| 0 4 1 | 2.4764 | 36.25 | 2 | 75.4 | 1.9 | 32.3 | 5.2 |
| 0 0 4 | 2.4445 | 36.73 | 2 | 70.6 | 1.6 | 30.3 | 4.4 |
| 2 −1 2 | 2.4334 | 36.91 | 2 | 19.0 | 0.1 | 29.5 | 4.2 |
| 2 −2 1 | 2.3919 | 37.57 | 2 | 27.8 | 0.2 | 28.9 | 3.9 |
| 1 2 4 | 2.3837 | 37.71 | 2 | 65.0 | 1.3 | 30.7 | 4.3 |
| 2 1 3 | 2.3760 | 37.83 | 2 | 192.6 | 11.5 | 115.6 | 61.1 |
| −2 1 3 | 2.3644 | 38.03 | 2 | 193.4 | 11.4 | 122.6 | 68.1 |
| 0 4 0 | 2.3455 | 38.35 | 2 | 103.9 | 3.2 | 54.8 | 13.4 |
| 0 2 −3 | 2.3355 | 38.52 | 2 | 82.9 | 2.0 | 68.7 | 20.9 |
| 2 3 0 | 2.3342 | 38.54 | 2 | 66.2 | 1.3 | 55.5 | 13.6 |
| 0 4 3 | 2.3040 | 39.06 | 2 | 94.2 | 2.6 | 84.4 | 30.7 |
| 2 0 3 | 2.2820 | 39.46 | 2 | 166.4 | 7.8 | 29.7 | 3.7 |
| 1 0 4 | 2.2746 | 39.59 | 2 | 29.9 | 0.2 | 35.2 | 5.2 |
| −1 4 1 | 2.2656 | 39.75 | 2 | 65.8 | 1.2 | 51.6 | 11.1 |
| −2 2 3 | 2.2620 | 39.82 | 2 | 159.2 | 7.0 | 36.9 | 5.7 |
| 1 4 0 | 2.2551 | 39.95 | 2 | 146.4 | 5.9 | 85.5 | 30.3 |
| 1 2 −3 | 2.2315 | 40.39 | 2 | 145.0 | 5.6 | 3.0 | 0.0 |
| 1 4 3 | 2.2087 | 40.82 | 2 | 152.1 | 6.0 | 10.6 | 0.5 |
| 0 1 −4 | 2.1933 | 41.12 | 2 | 101.0 | 2.6 | 77.9 | 23.9 |
| 2 −3 0 | 2.1835 | 41.32 | 2 | 123.5 | 3.9 | 55.3 | 11.9 |
| −1 3 4 | 2.1828 | 41.33 | 2 | 86.3 | 1.9 | 53.1 | 11.0 |
| 3 0 0 | 2.1699 | 41.59 | 2 | 79.1 | 1.6 | 51.3 | 10.1 |
| 1 −2 3 | 2.1665 | 41.65 | 2 | 133.9 | 4.5 | 38.0 | 5.5 |
| 3 1 0 | 2.1457 | 42.08 | 2 | 173.8 | 7.4 | 60.7 | 13.9 |
| −1 4 3 | 2.1370 | 42.26 | 2 | 127.4 | 3.9 | 38.0 | 5.4 |
| 2 −1 3 | 2.0868 | 43.32 | 2 | 119.1 | 3.2 | 60.4 | 13.1 |
| 0 4 4 | 2.0743 | 43.60 | 2 | 129.1 | 3.8 | 77.5 | 21.3 |
| 0 2 5 | 2.0673 | 43.75 | 2 | 125.7 | 3.5 | 50.7 | 9.1 |
| −2 3 3 | 2.0640 | 43.83 | 2 | 85.1 | 1.6 | 50.5 | 9.0 |
| 1 4 −1 | 2.0599 | 43.92 | 2 | 62.7 | 0.9 | 58.1 | 11.8 |
| 2 −3 1 | 2.0275 | 44.66 | 2 | 114.3 | 2.8 | 44.7 | 6.8 |
| −2 1 4 | 2.0260 | 44.69 | 2 | 62.9 | 0.8 | 59.5 | 12.0 |
| 3 2 0 | 2.0214 | 44.80 | 2 | 98.2 | 2.0 | 126.3 | 54.0 |
| 2 2 4 | 2.0213 | 44.80 | 2 | 39.0 | 0.3 | 48.2 | 7.9 |
| 2 4 0 | 1.9661 | 46.13 | 2 | 274.1 | 14.9 | 86.8 | 24.3 |
| 1 1 5 | 1.9585 | 46.32 | 2 | 64.6 | 0.8 | 34.5 | 3.8 |
| 0 0 5 | 1.9556 | 46.39 | 2 | 94.2 | 1.7 | 53.9 | 9.3 |
| 3 −2 0 | 1.9212 | 47.28 | 2 | 190.2 | 6.8 | 29.8 | 2.7 |
| 0 2 −4 | 1.9205 | 47.29 | 2 | 126.6 | 3.0 | 69.2 | 14.8 |
| 0 4 −2 | 1.8833 | 48.29 | 2 | 142.1 | 3.6 | 50.3 | 7.5 |
| 0 5 0 | 1.8764 | 48.48 | 2 | 107.8 | 2.1 | 80.4 | 19.1 |
| 1 2 −4 | 1.8633 | 48.84 | 2 | 95.2 | 1.6 | 37.2 | 4.0 |
| 1 −3 3 | 1.8445 | 49.37 | 2 | 305.1 | 15.8 | 125.0 | 44.8 |
| 3 1 3 | 1.8421 | 49.44 | 2 | 193.6 | 6.4 | 59.8 | 10.2 |
| 3 3 0 | 1.8412 | 49.46 | 2 | 42.2 | 0.3 | 44.9 | 5.8 |
| 1 5 0 | 1.8359 | 49.62 | 2 | 133.1 | 3.0 | 69.2 | 13.6 |
| −3 1 3 | 1.8340 | 49.67 | 2 | 174.4 | 5.1 | 46.2 | 6.1 |
| 0 4 5 | 1.8338 | 49.68 | 2 | 129.1 | 2.8 | 46.0 | 6.0 |
| 3 2 3 | 1.8247 | 49.94 | 2 | 271.6 | 12.2 | 86.3 | 21.0 |
| 3 0 −3 | 1.8219 | 50.02 | 2 | 280.4 | 13.0 | 96.0 | 25.8 |
| 1 −2 4 | 1.8214 | 50.04 | 2 | 76.7 | 1.0 | 52.9 | 7.9 |
| −1 5 3 | 1.8211 | 50.05 | 2 | 325.9 | 17.5 | 139.7 | 54.7 |
| 3 0 3 | 1.7910 | 50.95 | 2 | 160.3 | 4.1 | 70.9 | 13.7 |
| −3 2 3 | 1.7787 | 51.32 | 2 | 174.0 | 4.7 | 81.1 | 17.7 |
| 1 5 4 | 1.7664 | 51.71 | 2 | 49.8 | 0.4 | 39.7 | 4.2 |
| 0 2 6 | 1.7292 | 52.91 | 2 | 418.0 | 25.4 | 197.8 | 100.0 |
| 3 −1 3 | 1.6866 | 54.35 | 2 | 185.6 | 4.7 | 64.5 | 10.2 |
| 2 5 0 | 1.6747 | 54.77 | 2 | 242.0 | 7.9 | 71.1 | 12.2 |
| −3 3 3 | 1.6724 | 54.85 | 2 | 192.1 | 4.9 | 71.6 | 12.4 |
| 3 1 4 | 1.6612 | 55.25 | 2 | 72.3 | 0.7 | 43.6 | 4.5 |
| −3 2 4 | 1.6375 | 56.12 | 2 | 81.3 | 0.8 | 42.5 | 4.2 |
| 2 −3 3 | 1.6373 | 56.13 | 2 | 213.0 | 5.8 | 73.5 | 12.6 |
| 1 4 −3 | 1.6297 | 56.42 | 2 | 262.7 | 8.7 | 76.7 | 13.6 |
| 4 0 0 | 1.6274 | 56.50 | 2 | 255.6 | 8.2 | 124.6 | 35.7 |
| 3 4 3 | 1.6226 | 56.68 | 2 | 168.5 | 3.5 | 53.9 | 6.6 |
| 4 1 0 | 1.6218 | 56.71 | 2 | 101.8 | 1.3 | 57.1 | 7.5 |
| −2 5 3 | 1.6190 | 56.82 | 2 | 218.9 | 5.9 | 76.8 | 13.5 |
| 2 5 4 | 1.6165 | 56.92 | 2 | 101.2 | 1.3 | 41.6 | 3.9 |
| 1 6 3 | 1.6136 | 57.03 | 2 | 268.3 | 8.8 | 74.2 | 12.5 |
| 3 0 4 | 1.6080 | 57.24 | 2 | 57.7 | 0.4 | 66.3 | 9.9 |
| 1 −3 4 | 1.6021 | 57.48 | 2 | 88.8 | 0.9 | 74.7 | 12.5 |
| 1 −4 3 | 1.5861 | 58.11 | 2 | 153.0 | 2.7 | 52.5 | 6.1 |
| −3 4 1 | 1.5813 | 58.30 | 2 | 94.4 | 1.0 | 49.4 | 5.4 |
| 2 −5 0 | 1.5806 | 58.33 | 2 | 171.7 | 3.4 | 43.0 | 4.0 |
| 3 1 −4 | 1.5680 | 58.85 | 2 | 62.1 | 0.4 | 54.5 | 6.4 |
| −1 6 3 | 1.5679 | 58.85 | 2 | 173.9 | 3.5 | 76.1 | 12.5 |
| −3 3 4 | 1.5672 | 58.88 | 2 | 67.7 | 0.5 | 43.7 | 4.1 |
| 0 6 0 | 1.5637 | 59.03 | 2 | 259.3 | 7.6 | 98.3 | 20.8 |
| −1 6 1 | 1.5583 | 59.25 | 2 | 133.4 | 2.0 | 45.3 | 4.4 |
| 3 −2 3 | 1.5540 | 59.43 | 2 | 160.7 | 2.9 | 43.3 | 4.0 |
| 3 4 4 | 1.5329 | 60.33 | 2 | 57.3 | 0.4 | 57.8 | 6.9 |
| 2 2 6 | 1.5302 | 60.45 | 2 | 96.1 | 1.0 | 43.2 | 3.9 |
| −2 2 6 | 1.5240 | 60.72 | 2 | 104.7 | 1.2 | 48.9 | 4.9 |
| 0 1 −6 | 1.5221 | 60.81 | 2 | 257.4 | 7.0 | 69.5 | 9.9 |
| 2 3 6 | 1.5149 | 61.13 | 2 | 222.0 | 5.2 | 61.2 | 7.6 |
| −2 1 6 | 1.5146 | 61.14 | 2 | 196.1 | 4.0 | 43.4 | 3.8 |
| 4 −2 0 | 1.5067 | 61.49 | 2 | 130.3 | 1.8 | 60.9 | 7.5 |
| 0 5 6 | 1.5046 | 61.59 | 2 | 277.7 | 7.9 | 81.2 | 13.3 |
| 3 3 −3 | 1.4915 | 62.19 | 2 | 302.4 | 9.2 | 139.9 | 38.9 |
| 4 3 0 | 1.4848 | 62.50 | 2 | 238.4 | 5.7 | 62.6 | 7.7 |
| 3 5 3 | 1.4848 | 62.50 | 2 | 304.6 | 9.3 | 134.6 | 35.8 |
| 0 2 7 | 1.4812 | 62.67 | 2 | 48.9 | 0.2 | 72.2 | 10.3 |
| 4 1 3 | 1.4753 | 62.95 | 2 | 191.7 | 3.6 | 75.2 | 11.1 |
| 0 3 7 | 1.4719 | 63.11 | 2 | 100.3 | 1.0 | 84.3 | 13.8 |
| 4 2 3 | 1.4698 | 63.21 | 2 | 108.5 | 1.1 | 54.4 | 5.7 |
| −4 1 3 | 1.4697 | 63.22 | 2 | 158.6 | 2.4 | 57.4 | 6.4 |
| 4 0 −3 | 1.4669 | 63.35 | 2 | 108.0 | 1.1 | 51.4 | 5.1 |
| 2 −4 3 | 1.4452 | 64.42 | 2 | 131.0 | 1.6 | 83.7 | 13.3 |
| −2 6 3 | 1.4301 | 65.18 | 2 | 104.8 | 1.0 | 75.2 | 10.5 |
| 1 5 −3 | 1.4164 | 65.89 | 2 | 144.7 | 1.9 | 61.2 | 6.9 |
| 3 −3 3 | 1.4152 | 65.96 | 2 | 143.7 | 1.8 | 58.1 | 6.2 |
| −3 5 1 | 1.4122 | 66.11 | 2 | 88.6 | 0.7 | 47.6 | 4.1 |
| 3 −2 4 | 1.4091 | 66.28 | 2 | 110.9 | 1.1 | 60.5 | 6.6 |
| 1 7 3 | 1.4034 | 66.58 | 2 | 150.8 | 2.0 | 64.9 | 7.6 |
| −3 5 3 | 1.4021 | 66.65 | 2 | 166.1 | 2.4 | 72.3 | 9.4 |
| 0 0 7 | 1.3969 | 66.93 | 2 | 77.5 | 0.5 | 64.8 | 7.5 |
| 4 −1 3 | 1.3858 | 67.54 | 2 | 148.0 | 1.8 | 75.9 | 10.2 |
| 0 6 6 | 1.3828 | 67.70 | 2 | 96.9 | 0.8 | 58.5 | 6.0 |
| −4 3 3 | 1.3768 | 68.04 | 2 | 161.5 | 2.2 | 86.5 | 13.1 |
| 3 −5 0 | 1.3747 | 68.16 | 2 | 220.5 | 4.0 | 75.2 | 9.9 |
| 1 6 6 | 1.3647 | 68.73 | 2 | 120.7 | 1.2 | 63.4 | 7.0 |
| 3 3 −4 | 1.3573 | 69.16 | 2 | 135.5 | 1.5 | 113.0 | 21.9 |
| 3 4 −3 | 1.3554 | 69.27 | 2 | 47.7 | 0.2 | 91.8 | 14.4 |
| 3 6 3 | 1.3482 | 69.69 | 2 | 73.5 | 0.4 | 114.6 | 22.3 |

### Limits

As a test, six supercells were drawn from the harmonic phonons' own distribution of displacements, with zero-point motion. This is the rms force that the harmonic constants miss in them, as a share of the whole, at the first of 100, 300 and 600 K where it passes 40%. The test's supercell is smaller than the phonons', and has harmonic constants of its own. A large share need not shift an element's mean frequency much.

| T (K) | All atoms of F3 | O | F | Mg | Zn | Sn |
| --- | --- | --- | --- | --- | --- | --- |
| 600 | 50% | 35% | 51% | 39% | 59% | 44% |

Texture, absorption, anomalous scattering and diffuse scattering are left out. Each ordering is periodic, so lines that come only from its order would be weaker, broader or absent in a disordered sample. In F3 50% of the rms force at 600 K isn't harmonic, so its values at that temperature and above are rough. No separate long-range electric term is added to the phonons, so the splitting of longitudinal from transverse optical modes is missing at Γ and rough near it.

## Local structure and the atoms' vibrations of polymorph F3

The phonons here are calculated in the learned interatomic potential that was used for the structure search.

Total scattering and X-ray absorption fine structure see distances between atoms, blurred by vibration. Neighbours tend to move together, so the blur is less than their separate motions would give. For two atoms joined by the unit vector d, the mean square relative displacement is σ² = d·U₁·d + d·U₂·d − 2⟨(d·u₁)(d·u₂)⟩, where U is an atom's own mean square displacement and the last term is summed over all the phonons with their phases.

Polymorph F3's values are those of ordering F3-1 (P1, 50 atoms) alone. It stands for 100% of the weight at 300 K, which is its own and that of any other orderings that weren't calculated and are assigned to it. It is periodic, so disorder among the sites isn't included.

### Polymorph F3

The phonons are the learned potential's, from a supercell of 3500 atoms and a mesh of 8×6×6 wave vectors. Distances are those of its static structure, with no thermal expansion.

#### Near contacts

Each row is a set of contacts that symmetry makes equal, in the first shell of its two elements. Two elements are listed if their shortest distance is within 1.25 times the larger of their nearest-neighbour distances. A shell ends at the widest gap in their distances that begins within 1.35 times the shortest. σ² is in Å². The last column is the share of the two atoms' separate motion at 300 K that their moving together removes.

| Pair | Length (Å) | In the primitive cell | σ² at 20 K | σ² at 100 K | σ² at 200 K | σ² at 300 K | σ² at 450 K | σ² at 600 K | Correlation |
| --- | --- | --- | --- | --- | --- | --- | --- | --- | --- |
| Zn–O | 1.952 | 1 | 0.0027 | 0.0028 | 0.0032 | 0.0038 | 0.0049 | 0.0062 | 69% |
| Zn–O | 1.978 | 1 | 0.0029 | 0.0031 | 0.0036 | 0.0044 | 0.0058 | 0.0074 | 72% |
| Zn–O | 1.993 | 1 | 0.0030 | 0.0031 | 0.0036 | 0.0044 | 0.0059 | 0.0075 | 66% |
| Zn–O | 2.018 | 1 | 0.0033 | 0.0036 | 0.0044 | 0.0055 | 0.0075 | 0.0096 | 62% |
| Zn–O | 2.037 | 1 | 0.0034 | 0.0036 | 0.0045 | 0.0056 | 0.0076 | 0.0098 | 60% |
| Zn–O | 2.084 | 1 | 0.0039 | 0.0043 | 0.0055 | 0.0072 | 0.0100 | 0.0129 | 54% |
| Zn–O | 2.158 | 1 | 0.0048 | 0.0059 | 0.0085 | 0.0117 | 0.0167 | 0.0219 | 36% |
| Sn–O | 2.125 | 1 | 0.0029 | 0.0030 | 0.0035 | 0.0043 | 0.0058 | 0.0074 | 74% |
| Sn–O | 2.130 | 1 | 0.0029 | 0.0030 | 0.0036 | 0.0045 | 0.0060 | 0.0077 | 74% |
| Sn–O | 2.132 | 1 | 0.0029 | 0.0031 | 0.0036 | 0.0045 | 0.0060 | 0.0076 | 74% |
| Sn–O | 2.154 | 1 | 0.0031 | 0.0033 | 0.0039 | 0.0049 | 0.0066 | 0.0084 | 70% |
| Sn–O | 2.184 | 1 | 0.0034 | 0.0036 | 0.0045 | 0.0057 | 0.0078 | 0.0101 | 68% |
| Sn–O | 2.207 | 1 | 0.0034 | 0.0037 | 0.0046 | 0.0059 | 0.0082 | 0.0105 | 64% |
| Sn–O | 2.208 | 1 | 0.0035 | 0.0039 | 0.0049 | 0.0064 | 0.0089 | 0.0115 | 64% |
| Sn–O | 2.224 | 1 | 0.0038 | 0.0043 | 0.0056 | 0.0074 | 0.0104 | 0.0135 | 59% |
| Sn–O | 2.238 | 1 | 0.0038 | 0.0042 | 0.0054 | 0.0071 | 0.0099 | 0.0129 | 61% |
| Mg–F | 1.893 | 1 | 0.0031 | 0.0032 | 0.0034 | 0.0040 | 0.0050 | 0.0062 | 73% |
| Mg–F | 1.941 | 1 | 0.0036 | 0.0037 | 0.0041 | 0.0049 | 0.0064 | 0.0080 | 69% |
| Mg–F | 1.965 | 1 | 0.0037 | 0.0038 | 0.0044 | 0.0053 | 0.0070 | 0.0088 | 62% |
| Mg–F | 1.965 | 1 | 0.0037 | 0.0038 | 0.0043 | 0.0052 | 0.0068 | 0.0086 | 62% |
| Mg–F | 1.965 | 1 | 0.0037 | 0.0038 | 0.0044 | 0.0053 | 0.0069 | 0.0088 | 63% |
| Mg–F | 1.966 | 1 | 0.0037 | 0.0038 | 0.0044 | 0.0053 | 0.0070 | 0.0088 | 62% |
| Mg–F | 1.967 | 1 | 0.0037 | 0.0038 | 0.0044 | 0.0053 | 0.0070 | 0.0088 | 61% |
| Mg–F | 1.967 | 1 | 0.0040 | 0.0041 | 0.0047 | 0.0057 | 0.0076 | 0.0097 | 63% |
| Mg–F | 1.968 | 1 | 0.0038 | 0.0039 | 0.0045 | 0.0055 | 0.0072 | 0.0092 | 65% |
| Mg–F | 1.969 | 1 | 0.0038 | 0.0039 | 0.0045 | 0.0055 | 0.0073 | 0.0093 | 63% |
| Mg–F | 1.971 | 1 | 0.0038 | 0.0039 | 0.0045 | 0.0054 | 0.0072 | 0.0092 | 61% |
| Mg–F | 1.979 | 1 | 0.0038 | 0.0039 | 0.0045 | 0.0054 | 0.0072 | 0.0091 | 61% |
| Mg–F | 1.979 | 1 | 0.0039 | 0.0040 | 0.0046 | 0.0056 | 0.0075 | 0.0095 | 63% |
| Mg–F | 1.982 | 1 | 0.0039 | 0.0039 | 0.0045 | 0.0054 | 0.0072 | 0.0091 | 58% |
| Mg–F | 1.985 | 1 | 0.0040 | 0.0042 | 0.0048 | 0.0059 | 0.0080 | 0.0101 | 61% |
| Mg–F | 2.004 | 1 | 0.0042 | 0.0043 | 0.0051 | 0.0063 | 0.0085 | 0.0108 | 57% |
| Mg–F | 2.005 | 1 | 0.0041 | 0.0042 | 0.0049 | 0.0060 | 0.0080 | 0.0102 | 57% |
| Mg–F | 2.012 | 1 | 0.0042 | 0.0044 | 0.0053 | 0.0066 | 0.0089 | 0.0114 | 56% |
| Mg–F | 2.012 | 1 | 0.0044 | 0.0046 | 0.0056 | 0.0071 | 0.0096 | 0.0124 | 56% |
| Mg–F | 2.015 | 1 | 0.0043 | 0.0044 | 0.0053 | 0.0066 | 0.0089 | 0.0114 | 56% |
| Mg–F | 2.018 | 1 | 0.0042 | 0.0044 | 0.0052 | 0.0065 | 0.0088 | 0.0112 | 55% |
| Mg–F | 2.019 | 1 | 0.0046 | 0.0048 | 0.0058 | 0.0073 | 0.0100 | 0.0129 | 56% |
| Mg–F | 2.022 | 1 | 0.0042 | 0.0043 | 0.0051 | 0.0063 | 0.0084 | 0.0108 | 51% |
| Mg–F | 2.023 | 1 | 0.0043 | 0.0046 | 0.0056 | 0.0070 | 0.0095 | 0.0122 | 48% |
| Mg–F | 2.026 | 1 | 0.0043 | 0.0045 | 0.0053 | 0.0066 | 0.0090 | 0.0115 | 54% |
| Mg–F | 2.028 | 1 | 0.0044 | 0.0046 | 0.0054 | 0.0068 | 0.0093 | 0.0119 | 54% |
| Mg–F | 2.036 | 1 | 0.0045 | 0.0047 | 0.0057 | 0.0071 | 0.0097 | 0.0125 | 53% |
| Mg–F | 2.054 | 1 | 0.0050 | 0.0053 | 0.0067 | 0.0086 | 0.0119 | 0.0155 | 55% |
| Mg–F | 2.055 | 1 | 0.0049 | 0.0051 | 0.0064 | 0.0083 | 0.0114 | 0.0147 | 51% |
| Mg–F | 2.082 | 1 | 0.0052 | 0.0056 | 0.0072 | 0.0094 | 0.0130 | 0.0169 | 45% |
| Zn–F | 1.914 | 1 | 0.0026 | 0.0027 | 0.0031 | 0.0037 | 0.0049 | 0.0061 | 74% |
| Zn–F | 1.922 | 1 | 0.0027 | 0.0027 | 0.0031 | 0.0037 | 0.0049 | 0.0062 | 74% |
| Zn–F | 1.926 | 1 | 0.0027 | 0.0028 | 0.0033 | 0.0040 | 0.0053 | 0.0067 | 74% |
| Zn–F | 1.939 | 1 | 0.0028 | 0.0029 | 0.0033 | 0.0040 | 0.0054 | 0.0068 | 77% |
| Zn–F | 1.954 | 1 | 0.0029 | 0.0030 | 0.0035 | 0.0044 | 0.0059 | 0.0075 | 70% |
| Zn–F | 1.963 | 1 | 0.0030 | 0.0031 | 0.0037 | 0.0046 | 0.0063 | 0.0080 | 75% |
| Zn–F | 1.967 | 1 | 0.0030 | 0.0032 | 0.0038 | 0.0047 | 0.0064 | 0.0082 | 68% |
| Zn–F | 1.970 | 1 | 0.0029 | 0.0030 | 0.0036 | 0.0044 | 0.0059 | 0.0076 | 69% |
| Zn–F | 1.974 | 1 | 0.0029 | 0.0031 | 0.0037 | 0.0046 | 0.0062 | 0.0079 | 64% |
| Zn–F | 1.978 | 1 | 0.0031 | 0.0033 | 0.0040 | 0.0050 | 0.0069 | 0.0088 | 72% |
| Zn–F | 1.983 | 1 | 0.0031 | 0.0032 | 0.0039 | 0.0049 | 0.0067 | 0.0086 | 67% |
| Zn–F | 1.985 | 1 | 0.0032 | 0.0034 | 0.0041 | 0.0052 | 0.0071 | 0.0092 | 62% |
| Zn–F | 1.987 | 1 | 0.0030 | 0.0032 | 0.0038 | 0.0048 | 0.0064 | 0.0083 | 68% |
| Zn–F | 2.006 | 1 | 0.0033 | 0.0036 | 0.0044 | 0.0057 | 0.0079 | 0.0101 | 59% |
| Zn–F | 2.035 | 1 | 0.0036 | 0.0039 | 0.0050 | 0.0066 | 0.0091 | 0.0118 | 66% |
| Zn–F | 2.037 | 1 | 0.0034 | 0.0036 | 0.0046 | 0.0059 | 0.0082 | 0.0105 | 60% |
| Zn–F | 2.043 | 1 | 0.0037 | 0.0041 | 0.0053 | 0.0070 | 0.0098 | 0.0127 | 57% |
| Zn–F | 2.057 | 1 | 0.0037 | 0.0041 | 0.0054 | 0.0071 | 0.0100 | 0.0129 | 54% |
| Zn–F | 2.064 | 1 | 0.0037 | 0.0041 | 0.0054 | 0.0071 | 0.0099 | 0.0128 | 60% |
| Zn–F | 2.065 | 1 | 0.0036 | 0.0040 | 0.0052 | 0.0069 | 0.0096 | 0.0125 | 54% |
| Zn–F | 2.077 | 1 | 0.0042 | 0.0046 | 0.0062 | 0.0083 | 0.0118 | 0.0154 | 58% |
| Zn–F | 2.084 | 1 | 0.0041 | 0.0047 | 0.0065 | 0.0088 | 0.0124 | 0.0162 | 52% |
| Zn–F | 2.091 | 1 | 0.0041 | 0.0047 | 0.0064 | 0.0086 | 0.0122 | 0.0159 | 46% |
| Zn–F | 2.093 | 1 | 0.0043 | 0.0048 | 0.0065 | 0.0087 | 0.0123 | 0.0161 | 58% |
| Zn–F | 2.094 | 1 | 0.0046 | 0.0053 | 0.0075 | 0.0102 | 0.0146 | 0.0191 | 45% |
| Zn–F | 2.101 | 1 | 0.0044 | 0.0049 | 0.0067 | 0.0090 | 0.0128 | 0.0167 | 53% |
| Zn–F | 2.103 | 1 | 0.0042 | 0.0046 | 0.0063 | 0.0084 | 0.0119 | 0.0155 | 49% |
| Zn–F | 2.107 | 1 | 0.0043 | 0.0048 | 0.0066 | 0.0089 | 0.0127 | 0.0166 | 49% |
| Zn–F | 2.109 | 1 | 0.0047 | 0.0054 | 0.0076 | 0.0104 | 0.0148 | 0.0194 | 54% |
| Zn–F | 2.110 | 1 | 0.0045 | 0.0051 | 0.0072 | 0.0098 | 0.0140 | 0.0183 | 54% |
| Zn–F | 2.116 | 1 | 0.0048 | 0.0056 | 0.0082 | 0.0112 | 0.0161 | 0.0211 | 46% |
| Zn–F | 2.130 | 1 | 0.0043 | 0.0051 | 0.0072 | 0.0098 | 0.0139 | 0.0182 | 39% |
| Zn–F | 2.139 | 1 | 0.0045 | 0.0055 | 0.0080 | 0.0109 | 0.0157 | 0.0206 | 37% |
| Zn–F | 2.149 | 1 | 0.0049 | 0.0057 | 0.0083 | 0.0114 | 0.0163 | 0.0214 | 39% |
| Zn–F | 2.151 | 1 | 0.0049 | 0.0058 | 0.0083 | 0.0115 | 0.0165 | 0.0216 | 36% |
| Zn–F | 2.177 | 1 | 0.0051 | 0.0064 | 0.0097 | 0.0135 | 0.0195 | 0.0256 | 31% |
| Zn–F | 2.179 | 1 | 0.0053 | 0.0064 | 0.0095 | 0.0133 | 0.0192 | 0.0252 | 33% |
| Zn–F | 2.193 | 1 | 0.0059 | 0.0080 | 0.0128 | 0.0181 | 0.0265 | 0.0349 | 14% |
| Zn–F | 2.202 | 1 | 0.0062 | 0.0081 | 0.0127 | 0.0180 | 0.0263 | 0.0347 | 26% |
| Zn–F | 2.262 | 1 | 0.0067 | 0.0091 | 0.0147 | 0.0209 | 0.0306 | 0.0405 | 15% |
| Zn–F | 2.274 | 1 | 0.0069 | 0.0099 | 0.0163 | 0.0234 | 0.0344 | 0.0456 | 7% |
| Sn–F | 2.065 | 1 | 0.0025 | 0.0026 | 0.0030 | 0.0036 | 0.0048 | 0.0061 | 82% |

Where a shell is narrow, a measurement sees its thermal σ² and the static variance of its lengths added together. By kind, and split at any gap of over 0.2 Å, these are:

| Pair | Contacts in the primitive cell | Mean length (Å) | Static variance (Å²) | Thermal σ² at 20 K (Å²) | At 300 K | Range of lengths (Å) | Range of σ² at 300 K |
| --- | --- | --- | --- | --- | --- | --- | --- |
| Zn–O | 7 | 2.031 | 0.0042 | 0.0034 | 0.0061 | 1.952 to 2.158 | 0.0038 to 0.0117 |
| Sn–O | 9 | 2.178 | 0.0017 | 0.0033 | 0.0056 | 2.125 to 2.238 | 0.0043 to 0.0074 |
| Mg–F | 30 | 1.996 | 0.0014 | 0.0041 | 0.0062 | 1.893 to 2.082 | 0.0040 to 0.0094 |
| Zn–F | 41 | 2.066 | 0.0083 | 0.0041 | 0.0087 | 1.914 to 2.274 | 0.0037 to 0.0234 |
| Sn–F | 1 | 2.065 | 0.0000 | 0.0025 | 0.0036 | 2.065 to 2.065 | 0.0036 to 0.0036 |

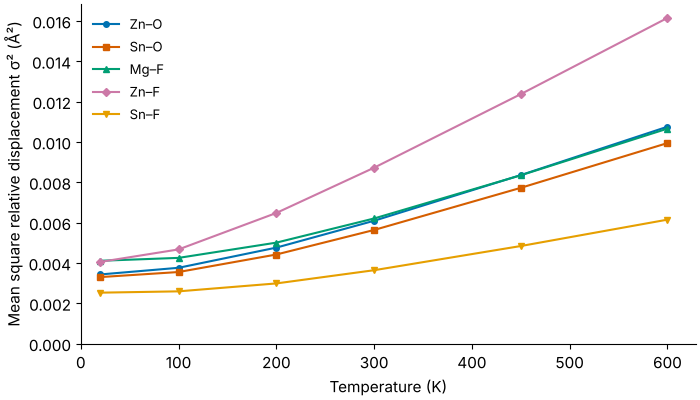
The mean σ² of each kind of near contact in F3. A stiff bond has a small value that rises slowly.

#### Pair distribution

Every pair within 13.5 Å adds a Gaussian of variance σ² at its distance. With ρᵢⱼ(r) the pairs of two elements per Å and per atom, each counted from both of its atoms, ρ the atoms per Å³ and w an element's weight, G(r) = Σ wᵢ·wⱼ·ρᵢⱼ(r)/(⟨w⟩²·r) − 4πr·ρ. Here ρ = 1/12.592. For X-rays w is taken as the atomic number, and for neutrons it is the natural element's scattering length in pymatgen's table. At 300 K, in 1/Å²:

| r (Å) | X-rays | neutrons |
| --- | --- | --- |
| 1.20 | −1.20 | −1.20 |
| 1.30 | −1.30 | −1.30 |
| 1.40 | −1.40 | −1.40 |
| 1.50 | −1.50 | −1.50 |
| 1.60 | −1.60 | −1.60 |
| 1.70 | −1.69 | −1.69 |
| 1.80 | −1.55 | −1.43 |
| 1.90 | 0.39 | 1.36 |
| 2.00 | 2.34 | 3.91 |
| 2.10 | 1.83 | 2.28 |
| 2.20 | 0.58 | 0.33 |
| 2.30 | −0.83 | −1.08 |
| 2.40 | −1.65 | −1.60 |
| 2.50 | −1.82 | −1.23 |
| 2.60 | −1.62 | −0.24 |
| 2.70 | −1.30 | 0.97 |
| 2.80 | −1.10 | 1.60 |
| 2.90 | −1.17 | 1.22 |
| 3.00 | −1.37 | 0.32 |
| 3.10 | −1.26 | −0.39 |
| 3.20 | 0.01 | −0.68 |
| 3.30 | 2.70 | −0.53 |
| 3.40 | 3.54 | −0.41 |
| 3.50 | 2.67 | −0.20 |
| 3.60 | 2.09 | 0.15 |
| 3.70 | 1.70 | 0.26 |
| 3.80 | 1.60 | 0.38 |
| 3.90 | 1.42 | 0.63 |
| 4.00 | 0.92 | 0.46 |
| 4.10 | 0.05 | −0.20 |
| 4.20 | −0.77 | −0.61 |
| 4.30 | −1.11 | −0.63 |
| 4.40 | −0.98 | −0.43 |
| 4.50 | −0.54 | 0.07 |
| 4.60 | −0.22 | 0.46 |
| 4.70 | −0.29 | 0.37 |
| 4.80 | −0.39 | 0.15 |
| 4.90 | −0.39 | −0.02 |
| 5.00 | −0.43 | −0.14 |
| 5.10 | −0.76 | −0.29 |
| 5.20 | −1.28 | −0.35 |
| 5.30 | −1.57 | −0.18 |
| 5.40 | −1.49 | 0.21 |
| 5.50 | −1.24 | 0.44 |
| 5.60 | −0.96 | 0.31 |
| 5.70 | −0.52 | 0.00 |
| 5.80 | −0.08 | −0.40 |
| 5.90 | 0.09 | −0.74 |
| 6.00 | 0.18 | −0.77 |
| 6.10 | 0.43 | −0.48 |
| 6.20 | 0.82 | −0.07 |
| 6.30 | 1.33 | 0.34 |
| 6.40 | 1.89 | 0.67 |
| 6.50 | 1.94 | 0.72 |
| 6.60 | 1.04 | 0.24 |
| 6.70 | 0.03 | −0.32 |
| 6.80 | −0.40 | −0.59 |
| 6.90 | −0.21 | −0.51 |
| 7.00 | 0.22 | −0.12 |
| 7.10 | 0.27 | 0.37 |
| 7.20 | 0.09 | 0.68 |
| 7.30 | −0.02 | 0.60 |
| 7.40 | 0.12 | 0.42 |
| 7.50 | 0.42 | 0.45 |
| 7.60 | 0.37 | 0.44 |
| 7.70 | −0.04 | 0.24 |
| 7.80 | −0.39 | 0.09 |
| 7.90 | −0.49 | 0.09 |
| 8.00 | −0.33 | 0.20 |

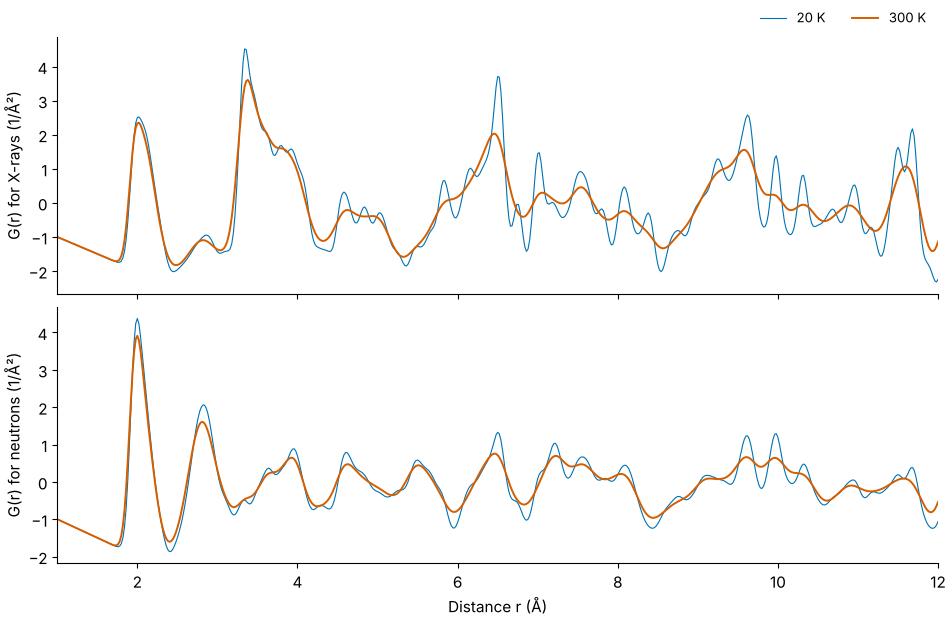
The reduced pair distribution function of F3 at 20 and 300 K, weighted for X-rays and for neutrons. The peaks' widths come from harmonic vibration alone, with no instrument's blur.

#### Kinetic energies and isotopes

An atom's kinetic energy K is half of its share of every mode's energy, and its mean force constant is its mass times its mean square angular frequency. K exceeds the classical 3kT/2 by an amount that, when hot, goes as the force constant over the mass, so among one element's sites the stiffest draws the heavy isotopes most. Modes too soft to count elsewhere are given their classical energy here. For a nominal isotope one unit heavier than the element's mean mass m, whether or not it has one, ln β = (K/kT − 3/2)/(m + 1), to first order in the mass. For the first site below at 300 K that is (52.169/25.852 − 1.5)/(16.00 + 1) = 30.47×10⁻³. Between two phases at equilibrium the difference of their 1000 ln β is the vibrational part of the fractionation, per thousand. In the heaviest elements the nucleus's size matters more.

| Element | Atoms | Nearest neighbour (Å) | K at 20 K (meV) | K at 300 K | K at 600 K | Force constant (N/m) | 1000 ln β at 300 K | At 600 K |
| --- | --- | --- | --- | --- | --- | --- | --- | --- |
| O | 1 | 2.018 | 39.584 | 52.169 | 84.664 | 184 | 30.47 | 8.09 |
| O | 1 | 1.978 | 41.500 | 53.463 | 85.407 | 204 | 33.42 | 8.93 |
| O | 1 | 2.154 | 34.203 | 48.968 | 82.898 | 138 | 23.19 | 6.08 |
| O | 1 | 1.952 | 40.595 | 52.867 | 85.075 | 195 | 32.06 | 8.55 |
| F | 1 | 1.979 | 28.304 | 46.449 | 81.571 | 123 | 14.84 | 3.88 |
| F | 1 | 1.965 | 26.828 | 45.998 | 81.347 | 116 | 13.96 | 3.67 |
| F | 1 | 1.893 | 27.932 | 46.638 | 81.704 | 127 | 15.20 | 4.01 |
| F | 1 | 2.023 | 25.451 | 44.904 | 80.732 | 97 | 11.85 | 3.07 |
| F | 1 | 1.968 | 27.326 | 45.862 | 81.248 | 113 | 13.70 | 3.57 |
| F | 1 | 1.974 | 28.176 | 46.312 | 81.493 | 120 | 14.57 | 3.81 |
| F | 1 | 1.982 | 28.345 | 46.256 | 81.453 | 119 | 14.46 | 3.77 |
| F | 1 | 2.004 | 27.100 | 45.617 | 81.108 | 108 | 13.23 | 3.44 |
| F | 1 | 1.978 | 24.941 | 45.259 | 80.951 | 104 | 12.54 | 3.28 |
| F | 1 | 2.116 | 25.147 | 44.809 | 80.683 | 95 | 11.66 | 3.02 |
| F | 1 | 1.965 | 27.832 | 46.081 | 81.363 | 116 | 14.13 | 3.68 |
| F | 1 | 1.922 | 24.757 | 45.093 | 80.861 | 101 | 12.22 | 3.20 |
| F | 1 | 1.967 | 27.337 | 45.936 | 81.293 | 114 | 13.85 | 3.61 |
| F | 1 | 2.043 | 26.433 | 45.474 | 81.044 | 107 | 12.95 | 3.37 |
| F | 1 | 1.985 | 26.494 | 45.394 | 80.994 | 105 | 12.80 | 3.32 |
| F | 1 | 1.926 | 25.831 | 45.577 | 81.120 | 109 | 13.15 | 3.45 |
| F | 1 | 1.965 | 24.811 | 44.737 | 80.648 | 94 | 11.53 | 2.99 |
| F | 1 | 1.970 | 27.371 | 46.123 | 81.402 | 118 | 14.21 | 3.72 |
| F | 1 | 1.954 | 28.182 | 46.491 | 81.599 | 124 | 14.92 | 3.91 |
| F | 1 | 1.967 | 27.541 | 46.013 | 81.329 | 115 | 14.00 | 3.65 |
| F | 1 | 2.094 | 22.391 | 43.508 | 79.990 | 74 | 9.15 | 2.35 |
| F | 1 | 1.985 | 24.683 | 44.633 | 80.592 | 93 | 11.32 | 2.94 |
| F | 1 | 1.987 | 26.814 | 45.777 | 81.211 | 112 | 13.54 | 3.53 |
| F | 1 | 1.941 | 25.489 | 45.443 | 81.048 | 107 | 12.89 | 3.38 |
| F | 1 | 1.967 | 21.722 | 43.664 | 80.089 | 77 | 9.45 | 2.45 |
| F | 1 | 1.966 | 27.552 | 46.107 | 81.389 | 117 | 14.18 | 3.71 |
| F | 1 | 1.914 | 25.083 | 45.232 | 80.936 | 104 | 12.48 | 3.27 |
| F | 1 | 2.005 | 27.919 | 46.064 | 81.351 | 116 | 14.09 | 3.67 |
| Mg | 1 | 1.941 | 31.013 | 47.511 | 82.122 | 179 | 13.35 | 3.49 |
| Mg | 1 | 1.965 | 32.402 | 48.278 | 82.542 | 195 | 14.52 | 3.81 |
| Mg | 1 | 1.966 | 32.892 | 48.590 | 82.716 | 202 | 15.00 | 3.94 |
| Mg | 1 | 1.893 | 31.340 | 47.909 | 82.362 | 189 | 13.96 | 3.67 |
| Mg | 1 | 1.969 | 31.269 | 47.622 | 82.181 | 181 | 13.52 | 3.53 |
| Zn | 1 | 1.939 | 17.327 | 42.064 | 79.249 | 177 | 1.91 | 0.49 |
| Zn | 1 | 1.974 | 17.141 | 41.886 | 79.154 | 167 | 1.81 | 0.47 |
| Zn | 1 | 1.978 | 18.150 | 42.214 | 79.323 | 185 | 2.00 | 0.51 |
| Zn | 1 | 1.926 | 17.171 | 41.968 | 79.199 | 172 | 1.86 | 0.48 |
| Zn | 1 | 1.914 | 16.889 | 41.959 | 79.199 | 172 | 1.85 | 0.48 |
| Zn | 1 | 1.922 | 17.527 | 42.146 | 79.295 | 182 | 1.96 | 0.51 |
| Zn | 1 | 1.952 | 16.815 | 41.801 | 79.112 | 163 | 1.76 | 0.45 |
| Zn | 1 | 1.963 | 17.672 | 42.087 | 79.257 | 178 | 1.93 | 0.50 |
| Sn | 1 | 2.065 | 10.960 | 40.320 | 78.348 | 150 | 0.50 | 0.13 |
| Sn | 1 | 2.125 | 11.583 | 40.463 | 78.423 | 165 | 0.54 | 0.14 |
| Sn | 1 | 2.130 | 11.519 | 40.405 | 78.390 | 158 | 0.53 | 0.13 |
| Sn | 1 | 2.208 | 10.899 | 40.157 | 78.260 | 134 | 0.45 | 0.11 |
| Sn | 1 | 2.184 | 12.057 | 40.443 | 78.407 | 162 | 0.54 | 0.14 |

### Limits

As a test, six supercells were drawn from the harmonic phonons' own distribution of displacements, with zero-point motion. This is the rms force that the harmonic constants miss in them, as a share of the whole, at the first of 100, 300 and 600 K where it passes 40%. The test's supercell is smaller than the phonons', and has harmonic constants of its own. A large share need not shift an element's mean frequency much.

| T (K) | All atoms of F3 | O | F | Mg | Zn | Sn |
| --- | --- | --- | --- | --- | --- | --- |
| 600 | 50% | 35% | 51% | 39% | 59% | 44% |

The motion is harmonic, so the peaks are symmetric. These values have no error bar of their own. In F3 50% of the rms force at 600 K isn't harmonic, so its values at that temperature and above are rough. No separate long-range electric term is added to the phonons, so the splitting of longitudinal from transverse optical modes is missing at Γ and rough near it.

## Optical properties of Mg5Zn8Sn5O4F28 in polymorph F3

Values are for ordering F3-1 (P1) alone. It stands for 100% of this polymorph's weight at 300 K, which includes any orderings that have no DFT of their own.

#### Set-up

The cell has 50 atoms, and these vectors in Å, which fix the axes x, y and z and all fractional coordinates: a₁ = (6.4997, -0.0237, 0.0091); a₂ = (0.7030, 9.9113, -0.0111); a₃ = (0.0523, 3.4413, 9.7124). The ground state is that of r²SCAN+rVV10 in VASP, at 600 eV on a 3×2×2 mesh, with 396 valence electrons.

```
       N       E                     dE             d eps       ncg     rms          rms(c)
DAV:   1    -0.448107607758E+03   -0.44811E+03   -0.88807E+00  6984   0.326E+01    0.286E+00
DAV:   2    -0.448008922745E+03    0.98685E-01   -0.17265E+00  5760   0.300E+01    0.121E+00
DAV:   3    -0.448106983539E+03   -0.98061E-01   -0.11988E+00  7040   0.128E+01    0.938E-01
DAV:   4    -0.448127306896E+03   -0.20323E-01   -0.22617E-01  6576   0.513E+00    0.627E-01
DAV:   5    -0.448133496305E+03   -0.61894E-02   -0.64054E-02  7232   0.285E+00    0.343E-01
DAV:   6    -0.448131859499E+03    0.16368E-02   -0.16558E-02  5984   0.234E+00    0.893E-02
DAV:   7    -0.448133316927E+03   -0.14574E-02   -0.15485E-02  6752   0.108E+00    0.849E-02
DAV:   8    -0.448133439518E+03   -0.12259E-03   -0.33125E-03  5976   0.711E-01    0.682E-02
DAV:   9    -0.448133257179E+03    0.18234E-03   -0.18274E-03  6824   0.302E-01    0.226E-02
DAV:  10    -0.448133190940E+03    0.66238E-04   -0.13990E-04  4792   0.217E-01    0.132E-02
DAV:  11    -0.448133113273E+03    0.77667E-04   -0.85137E-05  4112   0.144E-01    0.584E-03
DAV:  12    -0.448133090292E+03    0.22981E-04   -0.27396E-05  3048   0.109E-01    0.456E-03
DAV:  13    -0.448133110391E+03   -0.20099E-04   -0.13901E-05  2840   0.466E-02    0.251E-03
DAV:  14    -0.448133111050E+03   -0.65952E-06   -0.12520E-05  2816   0.558E-02
   1 F= -.44813311E+03 E0= -.44813311E+03  d E =-.145932E-14
```

Its density was then held while many empty bands were found on other meshes. ε₂ is the sum of the squared dipoles of all the vertical transitions at each energy, integrated by tetrahedra, and ε₁ follows from it by the Kramers–Kronig relation. This treats electrons and holes as independent, so it has no excitons, no local fields and no transitions that need a phonon. These are the optical run's main settings.

```
ENCUT = 600
NBANDS = 381
ISMEAR = -5
SIGMA = 0.03
METAGGA = R2SCAN
LUSE_VDW = True
BPARAM = 11.95
CPARAM = 0.0093
ICHARG = 11
LOPTICS = True
OMEGAMAX = 120
NEDOS = 12001
CSHIFT = 1e-06
```

#### Convergence

On the 3×2×2 mesh VASP's real part begins with the static tensor:

```
  frequency dependent      REAL DIELECTRIC FUNCTION (independent particle, no local field effects) density-density
     E(ev)        X           Y           Z          XY          YZ          ZX
    0.000000    2.884058    2.918848    3.085172    0.001449    0.075631   -0.000958
```

On the 4×3×2 mesh VASP's real part begins with the static tensor:

```
  frequency dependent      REAL DIELECTRIC FUNCTION (independent particle, no local field effects) density-density
     E(ev)        X           Y           Z          XY          YZ          ZX
    0.000000    2.882012    2.914036    3.082371    0.000278    0.077885   -0.000635
```

| Mesh | Distinct points | Bands | Complete to (eV) | Least direct gap (eV) | ε₁(0) along x | Along y | Along z | Mean |
| --- | --- | --- | --- | --- | --- | --- | --- | --- |
| 3×2×2 | 8 | 384 | 26.06 | 3.345 | 2.884 | 2.919 | 3.085 | 2.963 |
| 4×3×2 | 14 | 384 | 25.98 | 3.271 | 2.882 | 2.914 | 3.082 | 2.959 |

A run is complete up to its top band's lowest level, measured from the valence top. VASP rounds the number of bands up to suit its processors, so two meshes can have unlike numbers. The finer mesh is the one used from here on. As a check, the static limit was also summed directly from the dipoles at the mesh's points, as ε = 1 + (8π e²/V) Σ w r²/ΔE, where r² is the squared dipole as a mean over x, y and z, with e² = 14.400 eV Å, V = 626.10 Å³ and w each point's weight with its spins. That gives 2.962, against 2.959 from VASP. Up to 23 eV, where both runs are complete, this sum is 2.856 on the coarser mesh and 2.856 on the finer. The table shows how this sum and the oscillator strengths build up with the transitions' energy.

| Up to (eV) | ε₁(0) so far | Electrons' worth of strength |
| --- | --- | --- |
| 4 | 1.069 | 0.44 |
| 5 | 1.361 | 3.15 |
| 6 | 1.563 | 5.87 |
| 7 | 1.740 | 9.27 |
| 8 | 1.919 | 13.84 |
| 9 | 2.052 | 18.18 |
| 10 | 2.156 | 22.41 |
| 11 | 2.244 | 26.82 |
| 12 | 2.331 | 32.04 |
| 14 | 2.475 | 43.07 |
| 16 | 2.589 | 54.68 |
| 18 | 2.687 | 67.47 |
| 20 | 2.770 | 81.12 |
| 22 | 2.834 | 93.79 |
| 24 | 2.874 | 103.39 |
| 26 | 2.905 | 112.13 |
| 28 | 2.927 | 119.56 |
| 30 | 2.941 | 124.63 |
| all | 2.962 | 138.64 |

A complete set of bands would give about the cell's 396 electrons, so 257 are missing, all in transitions above 25.98 eV. One electron's strength at the energy ΔE adds (4π e² ħ²/mV)/ΔE² = 2.20 eV²/ΔE² to the static permittivity. So the permittivity here is too low, by at most 257 × 2.20/25.98² = 0.84, and by less as far as those transitions lie higher.

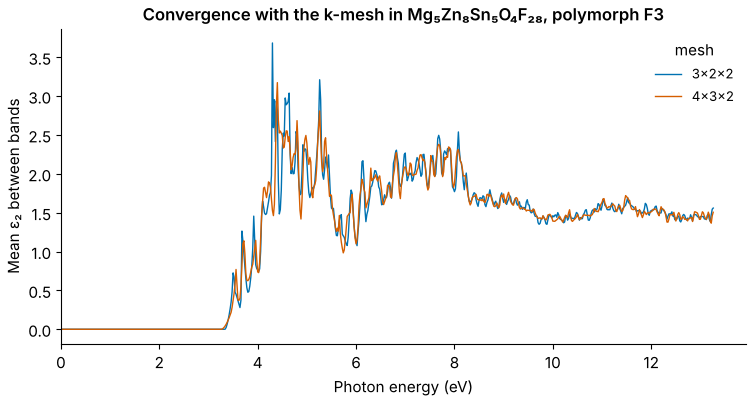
The mean ε₂ of transitions between bands on each k-mesh, as calculated, with no shift and no further smoothing.

#### The gap

The band edges were sought on the finer mesh and in a further run at the held density, at Γ and at the band edges' own points. These are VASP's levels in eV round the gap, where the edges and the least direct gap lie.

```
 k-point     8 :       0.0000    0.0000    0.5000
  band No.  band energies     occupation
    197       2.1880      2.00000
    198       2.5788      2.00000
    199       6.1639      0.00000
    200       6.3065      0.00000
 k-point     1 :       0.5000    0.3333    0.0000
  band No.  band energies     occupation
    197       2.1106      2.00000
    198       2.5651      2.00000
    199       5.8360      0.00000
    200       6.2742      0.00000
```

So r²SCAN+rVV10 has the valence top at (0, 0, 0.5) and the conduction bottom at (0.5, 0.333, 0), and its gap is 5.8360 − 2.5788 = 3.257 eV. The least direct gap is 3.271 eV, at (0.5, 0.333, 0).

A semilocal functional tends to make gaps too narrow, so the levels were calculated again in the hybrid HSE06. A gap needs fewer k-points than a spectrum does. It was run at 500 eV on a 2×2×2 mesh, with the band edges' own points added at no weight where the mesh lacks them. r²SCAN was run first with the same settings and no rVV10, to give the starting orbitals and a gap to compare with.

```
 k-point     5 :       0.0000    0.0000    0.5000
  band No.  band energies     occupation
    197       2.2067      2.00000
    198       2.6001      2.00000
    199       6.2250      0.00000
    200       6.3641      0.00000
 k-point     4 :       0.5000    0.5000    0.0000
  band No.  band energies     occupation
    197       2.1278      2.00000
    198       2.5835      2.00000
    199       5.8628      0.00000
    200       6.3592      0.00000
```

Its gap is 5.8628 − 2.6001 = 3.263 eV, and its least direct gap among these few points 3.279 eV. The hybrid then took these settings and cycles.

```
ENCUT = 500
NBANDS = 216
GGA = PE
LHFCALC = True
HFSCREEN = 0.20787
PRECFOCK = Fast
```

```
       N       E                     dE             d eps       ncg     rms          rms(c)
DAV:   1    -0.289028068357E+03   -0.28903E+03   -0.63425E+00  7776   0.625E+01    0.115E+00
DAV:   2    -0.289189412149E+03   -0.16134E+00   -0.13472E+00  7776   0.878E+00    0.104E+00
DAV:   3    -0.289197032277E+03   -0.76201E-02   -0.47922E-02  5256   0.416E+00    0.778E-01
DAV:   4    -0.289204617827E+03   -0.75856E-02   -0.57088E-02  6656   0.153E+00    0.661E-01
DAV:   5    -0.289206515872E+03   -0.18980E-02   -0.36328E-03  3472   0.994E-01    0.491E-01
DAV:   6    -0.289207540123E+03   -0.10243E-02   -0.24004E-03  3048   0.492E-01    0.368E-01
DAV:   7    -0.289208146833E+03   -0.60671E-03   -0.11002E-03  2576   0.500E-01    0.274E-01
DAV:   8    -0.289208505708E+03   -0.35887E-03   -0.94849E-04  2472   0.408E-01
   1 F= -.28920851E+03 E0= -.28920851E+03  d E =-.423287E-17
```

These are its levels at every point that was run.

```
 k-point     1 :       0.0000    0.0000    0.0000
  band No.  band energies     occupation
    197       1.6733      2.00000
    198       2.1633      2.00000
    199       6.7881      0.00000
    200       6.8355      0.00000
 k-point     2 :       0.5000    0.0000    0.0000
  band No.  band energies     occupation
    197       1.6552      2.00000
    198       2.1799      2.00000
    199       6.3212      0.00000
    200       6.5793      0.00000
 k-point     3 :       0.0000    0.5000    0.0000
  band No.  band energies     occupation
    197       1.6816      2.00000
    198       2.1642      2.00000
    199       6.6418      0.00000
    200       6.8104      0.00000
 k-point     4 :       0.5000    0.5000    0.0000
  band No.  band energies     occupation
    197       1.6624      2.00000
    198       2.1644      2.00000
    199       6.1494      0.00000
    200       6.6536      0.00000
 k-point     5 :       0.0000    0.0000    0.5000
  band No.  band energies     occupation
    197       1.7686      2.00000
    198       2.1881      2.00000
    199       6.4810      0.00000
    200       6.6699      0.00000
 k-point     6 :       0.5000    0.0000    0.5000
  band No.  band energies     occupation
    197       1.7502      2.00000
    198       2.1763      2.00000
    199       6.4339      0.00000
    200       6.4994      0.00000
 k-point     7 :       0.0000    0.5000    0.5000
  band No.  band energies     occupation
    197       1.7793      2.00000
    198       2.1841      2.00000
    199       6.4947      0.00000
    200       6.5206      0.00000
 k-point     8 :       0.5000    0.5000    0.5000
  band No.  band energies     occupation
    197       1.7428      2.00000
    198       2.1620      2.00000
    199       6.3353      0.00000
    200       6.5750      0.00000
 k-point     9 :       0.5000    0.3333    0.0000
  band No.  band energies     occupation
    197       1.6615      2.00000
    198       2.1683      2.00000
    199       6.1861      0.00000
    200       6.6262      0.00000
```

The valence top lies at (0, 0, 0.5) and the conduction bottom at (0.5, 0.5, 0), so the gap is 6.1494 − 2.1881 = 3.961 eV. Among these points the least direct gap is 3.985 eV, at (0.5, 0.5, 0). At the same settings the hybrid thus changes the gap by +0.699 eV. Those settings, with no rVV10, a lower cutoff and fewer points, take the gap from r²SCAN+rVV10's 3.257 to 3.263 eV, which no error bar here covers. Against the gap of the spectrum's own bands, HSE06's lies 3.9613 − 3.2572 = 0.7041 eV higher. Moving all their empty levels up by that puts their least direct gap at 3.271 + 0.704 = 3.98 eV.

For an error bar both were run again on a 2×1×1 mesh. First r²SCAN, then HSE06:

```
 k-point     2 :       0.5000    0.0000    0.0000
  band No.  band energies     occupation
    197       2.1385      2.00000
    198       2.6007      2.00000
    199       6.0187      0.00000
    200       6.2969      0.00000
 k-point     3 :       0.5000    0.3333    0.0000
  band No.  band energies     occupation
    197       2.1334      2.00000
    198       2.5895      2.00000
    199       5.8958      0.00000
    200       6.3339      0.00000
```

```
 k-point     2 :       0.5000    0.0000    0.0000
  band No.  band energies     occupation
    197       1.6517      2.00000
    198       2.1730      2.00000
    199       6.3225      0.00000
    200       6.5812      0.00000
 k-point     3 :       0.5000    0.3333    0.0000
  band No.  band energies     occupation
    197       1.6613      2.00000
    198       2.1673      2.00000
    199       6.1839      0.00000
    200       6.6234      0.00000
```

Here the gaps are 5.8958 − 2.6007 = 3.295 eV and 6.1839 − 2.1730 = 4.011 eV, so the hybrid's change is +0.716 eV. HSE06's gaps on the two meshes differ by |3.9613 − 4.0109| = 0.0496 eV.

Heavy atoms' orbitals make up part of the band edges, so r²SCAN was also run with spinors and spin–orbit coupling, self-consistently on a 2×2×2 mesh with the band edges' own points added. These are the edges without the coupling, and then with it, where each level holds one electron.

```
 k-point     5 :       0.0000    0.0000    0.5000
  band No.  band energies     occupation
    197       2.2066      2.00000
    198       2.6000      2.00000
    199       6.2250      0.00000
    200       6.3640      0.00000
 k-point     4 :       0.5000    0.5000    0.0000
  band No.  band energies     occupation
    197       2.1277      2.00000
    198       2.5834      2.00000
    199       5.8627      0.00000
    200       6.3592      0.00000
```

```
 k-point     5 :       0.0000    0.0000    0.5000
  band No.  band energies     occupation
    393       2.2036      1.00000
    394       2.2036      1.00000
    395       2.5957      1.00000
    396       2.5957      1.00000
    397       6.2040      0.00000
    398       6.2040      0.00000
    399       6.3474      0.00000
    400       6.3474      0.00000
 k-point     4 :       0.5000    0.5000    0.0000
  band No.  band energies     occupation
    393       2.1253      1.00000
    394       2.1253      1.00000
    395       2.5789      1.00000
    396       2.5789      1.00000
    397       5.8447      0.00000
    398       5.8447      0.00000
    399       6.3339      0.00000
    400       6.3339      0.00000
```

The gap goes from 5.8627 − 2.6000 = 3.263 eV to 5.8447 − 2.5957 = 3.249 eV, a change of -0.014 eV. Added to HSE06's gap, that gives 3.95 eV. The spectrum below leaves the coupling out.

#### Which transitions are allowed

A transition's oscillator strength along an axis is f = ΔE |r|² / (ħ²/2m), with r the dipole between its two states, read from VASP's file WAVEDER. It is added up over degenerate levels, for one spin. ħ²/2m is 3.810 eV Å². Here and below, physical constants are CODATA's. V1 is the highest filled band and C1 the lowest empty one. Here a transition counts as allowed if f reaches 0.05 along some axis, as forbidden if it stays under 0.001, and as weak in between. These are the lowest at the points of the further run, among those from at most the 11 highest filled bands to at most the 7 lowest empty ones, with r²SCAN+rVV10's own energies.

At (0.5, 0.333, 0):

| ΔE (eV) | From | To | r² along x, y, z (Å²) | f along x | f along y | f along z | Kind |
| --- | --- | --- | --- | --- | --- | --- | --- |
| 3.271 | V1 (O p 38%, Sn s 25%, F p 16% and Sn p 16%) | C1 (Sn p 40%, Zn s 15% and F p 14%) | 0.0317, 0.0447, 0.0022 | 0.0272 | 0.0384 | 0.0019 | weak |
| 3.709 | V1 (O p 38%, Sn s 25%, F p 16% and Sn p 16%) | C2 (Sn p 49% and F p 18%) | 0.0183, 0.0833, 0.0208 | 0.0178 | 0.0811 | 0.0202 | allowed |
| 3.725 | V2 (O p 35%, Sn s 25%, F p 21% and Sn p 12%) | C1 (Sn p 40%, Zn s 15% and F p 14%) | 0.0602, 0.0420, 0.0254 | 0.0588 | 0.0411 | 0.0249 | allowed |
| 3.749 | V3 (O p 36%, Sn s 25%, F p 18% and Sn p 14%) | C1 (Sn p 40%, Zn s 15% and F p 14%) | 0.0141, 0.0073, 0.0081 | 0.0138 | 0.0072 | 0.0080 | weak |
| 4.046 | V1 (O p 38%, Sn s 25%, F p 16% and Sn p 16%) | C3 (Sn p 50% and F p 15%) | 0.0475, 0.0108, 0.0225 | 0.0505 | 0.0115 | 0.0239 | allowed |
| 4.111 | V4 (F p 31%, O p 30% and Sn s 22%) | C1 (Sn p 40%, Zn s 15% and F p 14%) | 0.3366, 0.0313, 0.0013 | 0.3632 | 0.0338 | 0.0014 | allowed |
| 4.164 | V2 (O p 35%, Sn s 25%, F p 21% and Sn p 12%) | C2 (Sn p 49% and F p 18%) | 0.0073, 0.0781, 0.0866 | 0.0080 | 0.0853 | 0.0946 | allowed |
| 4.187 | V3 (O p 36%, Sn s 25%, F p 18% and Sn p 14%) | C2 (Sn p 49% and F p 18%) | 0.0011, 0.0488, 0.0215 | 0.0013 | 0.0537 | 0.0237 | allowed |
| 4.283 | V1 (O p 38%, Sn s 25%, F p 16% and Sn p 16%) | C4 (Sn p 57% and F p 13%) | 0.0177, 0.0528, 0.1329 | 0.0198 | 0.0594 | 0.1494 | allowed |
| 4.323 | V5 (F p 48% and Sn s 29%) | C1 (Sn p 40%, Zn s 15% and F p 14%) | 0.5764, 0.1085, 0.0082 | 0.6540 | 0.1231 | 0.0093 | allowed |
| 4.418 | V1 (O p 38%, Sn s 25%, F p 16% and Sn p 16%) | C5 (Sn p 46%, F p 17% and Zn s 13%) | 0.0067, 0.0105, 0.0093 | 0.0077 | 0.0121 | 0.0108 | weak |
| 4.501 | V2 (O p 35%, Sn s 25%, F p 21% and Sn p 12%) | C3 (Sn p 50% and F p 15%) | 0.2145, 0.0144, 0.0673 | 0.2534 | 0.0170 | 0.0795 | allowed |

At (0.5, 0, 0):

| ΔE (eV) | From | To | r² along x, y, z (Å²) | f along x | f along y | f along z | Kind |
| --- | --- | --- | --- | --- | --- | --- | --- |
| 3.382 | V1 (O p 39%, Sn s 26%, Sn p 16% and F p 15%) | C1 (Sn p 42%, Zn s 14%, F p 13% and O p 12%) | 0.0140, 0.0198, 0.0008 | 0.0124 | 0.0176 | 0.0007 | weak |
| 3.660 | V1 (O p 39%, Sn s 26%, Sn p 16% and F p 15%) | C2 (Sn p 47% and F p 20%) | 0.0436, 0.2309, 0.0032 | 0.0419 | 0.2218 | 0.0031 | allowed |
| 3.845 | V2 (O p 37%, Sn s 24%, F p 20% and Sn p 12%) | C1 (Sn p 42%, Zn s 14%, F p 13% and O p 12%) | 0.1035, 0.0017, 0.0109 | 0.1045 | 0.0017 | 0.0110 | allowed |
| 3.875 | V3 (O p 35%, Sn s 26%, F p 19% and Sn p 14%) | C1 (Sn p 42%, Zn s 14%, F p 13% and O p 12%) | 0.0033, 0.0004, 0.0000 | 0.0034 | 0.0004 | 0.0000 | weak |
| 3.946 | V1 (O p 39%, Sn s 26%, Sn p 16% and F p 15%) | C3 (Sn p 44%, F p 18% and Zn s 11%) | 0.0835, 0.0086, 0.0022 | 0.0864 | 0.0089 | 0.0023 | allowed |
| 4.122 | V2 (O p 37%, Sn s 24%, F p 20% and Sn p 12%) | C2 (Sn p 47% and F p 20%) | 0.0368, 0.1491, 0.1498 | 0.0399 | 0.1613 | 0.1620 | allowed |
| 4.153 | V3 (O p 35%, Sn s 26%, F p 19% and Sn p 14%) | C2 (Sn p 47% and F p 20%) | 0.0144, 0.0158, 0.0002 | 0.0157 | 0.0173 | 0.0002 | weak |
| 4.274 | V4 (F p 31%, O p 30% and Sn s 22%) | C1 (Sn p 42%, Zn s 14%, F p 13% and O p 12%) | 0.4679, 0.0008, 0.0002 | 0.5249 | 0.0009 | 0.0002 | allowed |
| 4.328 | V1 (O p 39%, Sn s 26%, Sn p 16% and F p 15%) | C4 (Sn p 59% and F p 13%) | 0.0121, 0.0013, 0.0410 | 0.0137 | 0.0014 | 0.0466 | weak |
| 4.408 | V2 (O p 37%, Sn s 24%, F p 20% and Sn p 12%) | C3 (Sn p 44%, F p 18% and Zn s 11%) | 0.1221, 0.0010, 0.0075 | 0.1413 | 0.0012 | 0.0087 | allowed |
| 4.438 | V3 (O p 35%, Sn s 26%, F p 19% and Sn p 14%) | C3 (Sn p 44%, F p 18% and Zn s 11%) | 0.0073, 0.0083, 0.0969 | 0.0085 | 0.0097 | 0.1129 | allowed |
| 4.449 | V5 (F p 49% and Sn s 30%) | C1 (Sn p 42%, Zn s 14%, F p 13% and O p 12%) | 0.4139, 0.0000, 0.0001 | 0.4833 | 0.0000 | 0.0001 | allowed |

At Γ:

| ΔE (eV) | From | To | r² along x, y, z (Å²) | f along x | f along y | f along z | Kind |
| --- | --- | --- | --- | --- | --- | --- | --- |
| 3.857 | V1 (O p 38%, Sn s 25%, Sn p 16% and F p 15%) | C1 (Sn p 42%, F p 19% and Zn s 13%) | 0.0136, 0.3010, 0.0507 | 0.0138 | 0.3048 | 0.0514 | allowed |
| 3.907 | V1 (O p 38%, Sn s 25%, Sn p 16% and F p 15%) | C2 (Sn p 46%, F p 17% and Zn s 15%) | 0.0009, 0.0135, 0.0164 | 0.0009 | 0.0138 | 0.0168 | weak |
| 4.080 | V1 (O p 38%, Sn s 25%, Sn p 16% and F p 15%) | C3 (Sn p 51%, F p 19% and Zn s 12%) | 0.0051, 0.0228, 0.0159 | 0.0055 | 0.0244 | 0.0170 | weak |
| 4.184 | V1 (O p 38%, Sn s 25%, Sn p 16% and F p 15%) | C4 (Sn p 37%, Zn s 24% and F p 17%) | 0.0267, 0.0061, 0.0000 | 0.0293 | 0.0067 | 0.0000 | weak |
| 4.292 | V2 (O p 33%, Sn s 26%, F p 22% and Sn p 12%) | C1 (Sn p 42%, F p 19% and Zn s 13%) | 0.0055, 0.0305, 0.0396 | 0.0062 | 0.0344 | 0.0446 | weak |
| 4.342 | V2 (O p 33%, Sn s 26%, F p 22% and Sn p 12%) | C2 (Sn p 46%, F p 17% and Zn s 15%) | 0.0024, 0.0039, 0.2712 | 0.0027 | 0.0045 | 0.3091 | allowed |
| 4.368 | V3 (O p 37%, Sn s 24%, F p 18% and Sn p 14%) | C1 (Sn p 42%, F p 19% and Zn s 13%) | 0.0017, 0.0910, 0.0042 | 0.0019 | 0.1043 | 0.0049 | allowed |
| 4.399 | V1 (O p 38%, Sn s 25%, Sn p 16% and F p 15%) | C5 (Sn p 49% and F p 14%) | 0.0003, 0.0624, 0.2523 | 0.0003 | 0.0720 | 0.2913 | allowed |
| 4.418 | V3 (O p 37%, Sn s 24%, F p 18% and Sn p 14%) | C2 (Sn p 46%, F p 17% and Zn s 15%) | 0.0037, 0.0157, 0.0354 | 0.0043 | 0.0182 | 0.0411 | weak |
| 4.433 | V1 (O p 38%, Sn s 25%, Sn p 16% and F p 15%) | C6 (Sn p 50% and F p 18%) | 0.0298, 0.0873, 0.0000 | 0.0347 | 0.1016 | 0.0000 | allowed |
| 4.515 | V2 (O p 33%, Sn s 26%, F p 22% and Sn p 12%) | C3 (Sn p 51%, F p 19% and Zn s 12%) | 0.0028, 0.0000, 0.2816 | 0.0034 | 0.0000 | 0.3337 | allowed |
| 4.591 | V1 (O p 38%, Sn s 25%, Sn p 16% and F p 15%) | C7 (Sn p 35%, Zn s 23% and F p 15%) | 0.0281, 0.0393, 0.0006 | 0.0338 | 0.0473 | 0.0008 | weak |

The lowest transition, at (0.5, 0.333, 0), goes from O p 38%, Sn s 25%, F p 16% and Sn p 16% to Sn p 40%, Zn s 15% and F p 14%. It is weak, with f = 0.038 along y. The lowest allowed one at the points listed lies 0.389 eV higher, at (0.5, 0, 0).

#### The spectrum

These are rows of VASP's imaginary part, every 0.1 eV and then every 0.5, on the 4×3×2 mesh, from just under the gap, before any shift.

```
  frequency dependent IMAGINARY DIELECTRIC FUNCTION (independent particle, no local field effects) density-density
     E(ev)      X         Y         Z        XY        YZ        ZX
    3.000000    0.000000    0.000000    0.000000    0.000000    0.000000    0.000000
    3.100000    0.000000    0.000000    0.000000    0.000000    0.000000    0.000000
    3.200000    0.000000    0.000000    0.000000    0.000000    0.000000    0.000000
    3.300000    0.007637    0.022090    0.008954   -0.006475    0.008558    0.000797
    3.400000    0.057704    0.214742    0.081831   -0.047902    0.094473    0.000268
    3.500000    0.121996    0.683029    0.299192   -0.102547    0.370757   -0.009719
    3.600000    0.053146    0.631311    0.432727    0.032929    0.452991    0.052784
    3.700000    0.212353    1.383267    1.810867   -0.132190    1.136536    0.082463
    3.800000    0.199049    0.511169    1.159108   -0.068392    0.366314    0.090408
    3.900000    0.397665    0.283104    1.811261   -0.091837   -0.090642    0.133509
    4.000000    0.357733    0.339046    1.486622   -0.061280    0.040693    0.022692
    4.100000    0.522378    0.705768    3.652096   -0.180721    0.286183   -0.005862
    4.200000    1.321270    1.219142    2.816062   -0.121529    0.372136   -0.058387
    4.300000    1.718127    0.937875    1.928572    0.216129    0.245766   -0.188006
    4.400000    3.707519    2.114062    3.999408   -0.152745    0.785974    0.224659
    4.500000    3.183877    1.581442    2.763082    0.283662   -0.220854   -0.266467
    4.600000    3.126804    2.240642    2.295356    0.111620   -0.071579    0.170768
    4.700000    2.582155    1.679894    2.071567   -0.187006    0.062472    0.198470
    4.800000    3.402287    2.311219    2.751392   -0.425921    0.877290    0.020184
    4.900000    1.647162    1.473848    1.796924    0.190994    0.271976    0.205991
    5.000000    2.118645    2.618807    2.441566    0.042129   -0.004602    0.137170
    5.100000    1.433019    1.429913    2.003553   -0.250816    0.152001   -0.157564
    5.200000    1.574504    2.310358    2.339135    0.148250    0.441086   -0.187974
    5.300000    1.645446    2.558628    2.202768    0.045825    0.618260    0.031211
    5.400000    1.555806    3.339884    1.799676    0.926253    0.503046    0.087945
    5.500000    1.632173    1.828960    1.757101    0.529573   -0.175388    0.043437
    5.600000    1.095321    1.347372    1.282220    0.205678   -0.134068    0.003785
    5.700000    1.055158    1.257932    1.069136    0.153172    0.004333   -0.095979
    5.800000    1.366628    1.325201    1.211732   -0.036408   -0.106245   -0.109351
    5.900000    1.747071    1.579292    1.549543   -0.155501   -0.066540   -0.309993
    6.000000    1.095052    0.953441    1.227156   -0.073661   -0.133086   -0.064741
    6.100000    1.420170    1.779667    2.231072    0.053759   -0.143642   -0.166541
    6.200000    1.294436    1.645819    1.557577    0.055742   -0.128503   -0.024639
    6.300000    1.576902    2.097034    2.689159    0.263089    0.750142   -0.449432
    6.400000    1.727262    2.005395    2.253569   -0.040995    0.413994   -0.002691
    6.500000    1.809607    1.833370    1.989012    0.212963    0.092611   -0.233216
    6.600000    1.625384    1.566886    1.839248    0.076922   -0.192412   -0.192968
    6.700000    1.535477    1.604557    1.949353   -0.199896   -0.096098    0.075453
    6.800000    2.118431    2.244508    2.348889   -0.346689   -0.162759   -0.423095
    6.900000    1.682402    1.772869    1.519852   -0.311957   -0.046939    0.009821
    7.000000    1.983804    2.250129    2.056871   -0.217194   -0.407444    0.041021
    7.100000    2.101371    1.976296    2.442250   -0.029642   -0.390091   -0.312366
    7.200000    1.821795    1.765673    2.424782   -0.194354   -0.086439    0.071766
    7.300000    2.189271    2.183714    2.353336   -0.246002   -0.360979   -0.086126
    7.400000    2.368865    2.002892    2.060063   -0.357607   -0.075416    0.039349
    7.500000    2.093585    1.907036    1.991916   -0.197029   -0.277194    0.089170
    7.600000    2.060114    1.961251    1.815988    0.026683   -0.097600    0.073300
    7.700000    2.431887    2.575683    2.090316   -0.339203   -0.170839    0.119061
    7.800000    2.342140    2.237650    2.109254   -0.077220   -0.022731   -0.047189
    7.900000    2.286773    2.208934    2.480250   -0.100788    0.167647    0.173938
    8.000000    2.031573    2.036055    1.516819    0.120165   -0.179602   -0.074412
    8.100000    2.382347    2.482780    1.819543   -0.372895    0.008918    0.108502
    8.200000    2.123613    2.143996    1.656641   -0.027359   -0.116803    0.037122
    8.300000    1.557972    1.774406    1.603451   -0.102415    0.110381    0.114078
    8.400000    1.529449    1.992760    1.630485    0.145259    0.001173    0.038600
    8.500000    1.510829    1.746950    1.731885    0.046042    0.161218    0.052722
    8.600000    1.519316    1.743444    1.666340    0.111024    0.096819   -0.044609
    8.700000    1.532879    1.854102    1.720744    0.118168    0.107958   -0.013125
    8.800000    1.559126    1.599809    1.574607    0.123988    0.088060    0.073926
    8.900000    1.660904    1.452671    1.585092    0.021695    0.106659    0.061841
    9.000000    1.876133    1.616678    1.794732    0.036755    0.139647    0.046192
    9.100000    1.788268    1.699540    1.816001    0.094603    0.118234    0.023957
    9.200000    1.470260    1.609863    1.701347    0.026811    0.083198   -0.017942
    9.300000    1.645486    1.562946    1.653240    0.064812    0.073437    0.007965
    9.400000    1.526325    1.497841    1.697089    0.013695    0.060566    0.022035
    9.500000    1.663591    1.435270    1.515257    0.042818   -0.011980    0.072474
    9.600000    1.635205    1.520901    1.495905    0.105966    0.061369    0.030818
    9.700000    1.459366    1.442671    1.378909    0.080588    0.015980    0.063361
    9.800000    1.484050    1.454618    1.463983    0.121968    0.032145   -0.012355
    9.900000    1.591038    1.402523    1.436547    0.104599   -0.047540    0.001740
   10.000000    1.435800    1.348438    1.342029    0.055463    0.005095    0.017987
   10.100000    1.455466    1.373070    1.421623    0.044784    0.027807   -0.004012
   10.200000    1.409849    1.369752    1.336726    0.058105   -0.040670    0.074025
   10.300000    1.446826    1.363432    1.470584    0.046702    0.009177    0.016169
   10.400000    1.416093    1.342682    1.398815   -0.005791   -0.087618    0.032784
   10.500000    1.441285    1.452322    1.567262    0.037579   -0.050717    0.113199
   10.600000    1.407653    1.429765    1.491970    0.025565   -0.051882    0.093516
   10.700000    1.510223    1.422548    1.468246   -0.019744   -0.031539    0.067300
   10.800000    1.523306    1.481743    1.411868   -0.009542   -0.044248    0.061066
   10.900000    1.625743    1.427644    1.525528   -0.053025   -0.051033    0.045813
   11.000000    1.697696    1.597259    1.595847   -0.069019   -0.083917    0.053006
   11.100000    1.621931    1.515029    1.536895   -0.133393   -0.090651    0.046166
   11.200000    1.593793    1.490766    1.702461   -0.178671   -0.038225    0.011472
   11.300000    1.514210    1.453284    1.537318   -0.125719   -0.060621   -0.012538
   11.400000    1.520149    1.423430    1.581963   -0.144198    0.021675   -0.065742
   11.500000    1.668347    1.767843    1.660770   -0.252504   -0.044266    0.014371
   11.600000    1.559615    1.583408    1.513998   -0.151340   -0.072737    0.093834
   11.700000    1.512226    1.459794    1.562554   -0.074715   -0.030194    0.045875
   11.800000    1.444383    1.451459    1.522117   -0.090310   -0.055923    0.013914
   11.900000    1.535404    1.397318    1.478250   -0.076113   -0.017735    0.060089
   12.000000    1.471304    1.498531    1.559820   -0.029324    0.006324    0.021280
   12.100000    1.576314    1.519894    1.539746   -0.030587   -0.007353    0.006150
   12.200000    1.622876    1.589916    1.551846   -0.074636    0.040665   -0.054463
   12.300000    1.541374    1.427252    1.407633   -0.029337    0.031458   -0.011338
   12.400000    1.431882    1.503434    1.475847   -0.060801   -0.017998   -0.009765
   12.500000    1.330229    1.387543    1.425414   -0.007222    0.051450   -0.018828
   12.600000    1.446208    1.330793    1.458835    0.053265    0.000919    0.035332
   12.700000    1.460150    1.375756    1.419459    0.001354   -0.001013   -0.017958
   12.800000    1.565767    1.314481    1.405435   -0.024916    0.025142    0.029363
   12.900000    1.547221    1.472282    1.487061   -0.057391    0.061892   -0.001992
   13.000000    1.344437    1.396132    1.489213    0.007177    0.096679   -0.007798
   13.100000    1.469011    1.357916    1.445172    0.000066    0.012950   -0.042759
   13.200000    1.427129    1.304233    1.439675    0.024627    0.057228    0.078352
   13.500000    1.420329    1.480194    1.525833    0.036866    0.108185   -0.021482
   14.000000    1.319984    1.278980    1.372111   -0.043012    0.116511    0.001493
   14.500000    1.412973    1.419263    1.354112   -0.023024    0.001925    0.023512
   15.000000    1.295996    1.340601    1.380169    0.004942   -0.019377   -0.029928
   15.500000    1.276417    1.236212    1.328943    0.007316    0.062346   -0.068305
   16.000000    1.379291    1.317336    1.393581    0.054306    0.017807   -0.003732
   16.500000    1.316359    1.187502    1.197844    0.078875    0.041313   -0.010013
   17.000000    1.281841    1.281952    1.239232   -0.018529   -0.064716    0.002384
   17.500000    1.321929    1.329495    1.192940    0.038620   -0.053861   -0.005255
   18.000000    1.301848    1.306636    1.193298    0.010729   -0.050356   -0.054733
   18.500000    1.265474    1.315394    1.231475    0.000751   -0.061183    0.027272
   19.000000    1.238663    1.331462    1.242371   -0.028845   -0.066072    0.027262
   19.500000    1.187662    1.200851    1.258314   -0.005713   -0.025067   -0.046733
   20.000000    1.195406    1.122737    1.178180    0.018261   -0.017849    0.016117
   20.500000    1.096075    1.139537    1.138422    0.032388   -0.019006   -0.026347
   21.000000    1.056293    1.033633    1.072880   -0.000128    0.007483   -0.018953
   21.500000    1.007862    0.977559    0.965746    0.038630    0.002011    0.003536
   22.000000    0.858055    0.885542    0.851590    0.007137   -0.001554    0.024003
   22.500000    0.779576    0.760735    0.777824   -0.005494    0.007566    0.017134
   23.000000    0.736639    0.723804    0.712901    0.006742   -0.015502   -0.005794
   23.500000    0.656901    0.652381    0.646426   -0.006712    0.010879    0.008512
   24.000000    0.619571    0.595164    0.592278   -0.001627    0.004265    0.013101
```

Every transition under 30 eV was moved up by the 0.704 eV that brings the gap to HSE06's, with its dipole kept, and ε₁ was found again. That takes the mean static permittivity from 2.96 to 2.80, with principal values from 2.73 to 2.93.

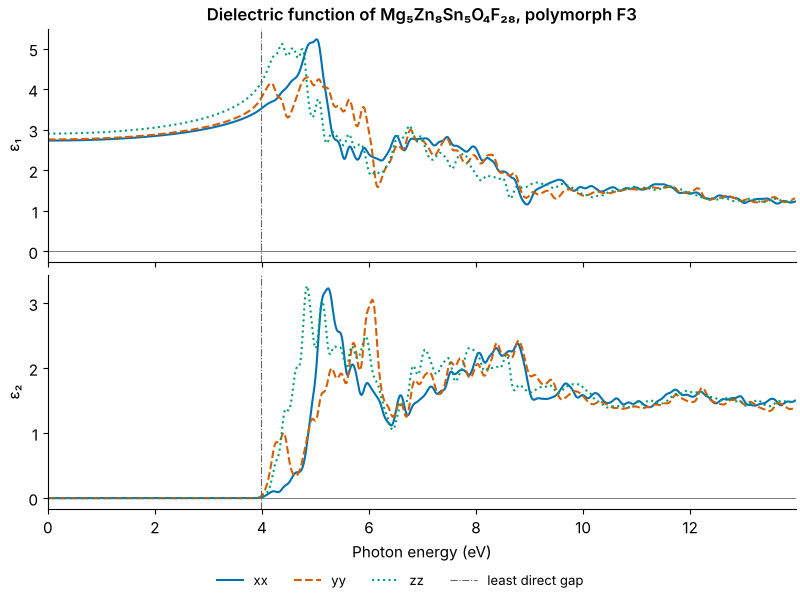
The real (top) and imaginary (bottom) diagonal parts of the dielectric tensor from independent transitions in r²SCAN+rVV10, moved up by 0.70 eV to HSE06's gap, smoothed by 0.05 eV.

The table gives the tensor that results, in the axes above, each value as a mean over 0.02 eV. The complex index is n + ik = √ε, the absorption coefficient is α = 4πk/λ, and the reflectance face on is |(√ε − 1)/(√ε + 1)|². In the table n, k and α are those of the mean of the tensor's diagonal, and R is the mean over its three principal polarisations.

| Energy (eV) | ε₁ xx | ε₁ yy | ε₁ zz | ε₁ xy | ε₁ xz | ε₁ yz | ε₂ xx | ε₂ yy | ε₂ zz | ε₂ xy | ε₂ xz | ε₂ yz | n | k | α (1/µm) | R (%) |
| --- | --- | --- | --- | --- | --- | --- | --- | --- | --- | --- | --- | --- | --- | --- | --- | --- |
| 0.0 | 2.73 | 2.76 | 2.91 | 0.00 | 0.00 | 0.07 | 0.00 | 0.00 | 0.00 | 0.00 | 0.00 | 0.00 | 1.674 | 0.000 | 0.00 | 6.3 |
| 0.5 | 2.74 | 2.77 | 2.91 | 0.00 | 0.00 | 0.07 | 0.00 | 0.00 | 0.00 | 0.00 | 0.00 | 0.00 | 1.676 | 0.000 | 0.00 | 6.4 |
| 1.0 | 2.76 | 2.79 | 2.94 | 0.00 | 0.00 | 0.07 | 0.00 | 0.00 | 0.00 | 0.00 | 0.00 | 0.00 | 1.682 | 0.000 | 0.00 | 6.5 |
| 1.5 | 2.80 | 2.83 | 2.98 | 0.00 | 0.00 | 0.07 | 0.00 | 0.00 | 0.00 | 0.00 | 0.00 | 0.00 | 1.694 | 0.000 | 0.00 | 6.6 |
| 2.0 | 2.85 | 2.88 | 3.05 | 0.00 | 0.00 | 0.08 | 0.00 | 0.00 | 0.00 | 0.00 | 0.00 | 0.00 | 1.711 | 0.000 | 0.00 | 6.9 |
| 2.5 | 2.92 | 2.96 | 3.16 | 0.00 | 0.00 | 0.09 | 0.00 | 0.00 | 0.00 | 0.00 | 0.00 | 0.00 | 1.736 | 0.000 | 0.00 | 7.2 |
| 3.0 | 3.03 | 3.08 | 3.32 | 0.00 | 0.00 | 0.11 | 0.00 | 0.00 | 0.00 | 0.00 | 0.00 | 0.00 | 1.773 | 0.000 | 0.00 | 7.8 |
| 3.1 | 3.06 | 3.12 | 3.36 | 0.00 | 0.00 | 0.12 | 0.00 | 0.00 | 0.00 | 0.00 | 0.00 | 0.00 | 1.783 | 0.000 | 0.00 | 7.9 |
| 3.2 | 3.09 | 3.15 | 3.40 | 0.00 | 0.00 | 0.13 | 0.00 | 0.00 | 0.00 | 0.00 | 0.00 | 0.00 | 1.793 | 0.000 | 0.00 | 8.1 |
| 3.3 | 3.13 | 3.19 | 3.46 | 0.00 | 0.00 | 0.14 | 0.00 | 0.00 | 0.00 | 0.00 | 0.00 | 0.00 | 1.805 | 0.000 | 0.00 | 8.2 |
| 3.4 | 3.16 | 3.23 | 3.51 | 0.00 | 0.00 | 0.15 | 0.00 | 0.00 | 0.00 | 0.00 | 0.00 | 0.00 | 1.818 | 0.000 | 0.00 | 8.4 |
| 3.5 | 3.21 | 3.28 | 3.58 | 0.00 | 0.00 | 0.16 | 0.00 | 0.00 | 0.00 | 0.00 | 0.00 | 0.00 | 1.832 | 0.000 | 0.00 | 8.6 |
| 3.6 | 3.25 | 3.34 | 3.66 | -0.01 | 0.01 | 0.18 | 0.00 | 0.00 | 0.00 | 0.00 | 0.00 | 0.00 | 1.848 | 0.000 | 0.00 | 8.9 |
| 3.7 | 3.30 | 3.41 | 3.75 | -0.01 | 0.01 | 0.20 | 0.00 | 0.00 | 0.00 | 0.00 | 0.00 | 0.00 | 1.867 | 0.000 | 0.00 | 9.1 |
| 3.8 | 3.36 | 3.50 | 3.85 | -0.01 | 0.01 | 0.22 | 0.00 | 0.00 | 0.00 | 0.00 | 0.00 | 0.00 | 1.890 | 0.000 | 0.00 | 9.5 |
| 3.9 | 3.44 | 3.61 | 3.99 | -0.02 | 0.01 | 0.27 | 0.00 | 0.00 | 0.00 | 0.00 | 0.00 | 0.00 | 1.918 | 0.000 | 0.00 | 9.9 |
| 4.0 | 3.54 | 3.81 | 4.19 | -0.04 | 0.02 | 0.35 | 0.01 | 0.02 | 0.01 | -0.01 | 0.00 | 0.01 | 1.961 | 0.003 | 0.12 | 10.5 |
| 4.1 | 3.64 | 4.06 | 4.45 | -0.05 | 0.02 | 0.48 | 0.06 | 0.20 | 0.08 | -0.05 | 0.00 | 0.09 | 2.012 | 0.028 | 1.16 | 11.2 |
| 4.2 | 3.70 | 4.26 | 4.85 | 0.01 | 0.05 | 0.66 | 0.12 | 0.65 | 0.28 | -0.10 | -0.01 | 0.35 | 2.068 | 0.085 | 3.61 | 12.1 |
| 4.3 | 3.78 | 3.58 | 4.66 | -0.01 | 0.02 | 0.08 | 0.06 | 0.70 | 0.49 | 0.04 | 0.06 | 0.51 | 2.004 | 0.104 | 4.52 | 11.3 |
| 4.4 | 4.00 | 3.76 | 5.38 | -0.05 | 0.04 | 0.20 | 0.20 | 1.31 | 1.63 | -0.12 | 0.08 | 1.05 | 2.107 | 0.249 | 11.10 | 13.5 |
| 4.5 | 4.11 | 3.26 | 4.80 | 0.01 | 0.01 | -0.47 | 0.19 | 0.53 | 1.16 | -0.07 | 0.09 | 0.39 | 2.020 | 0.155 | 7.06 | 11.6 |
| 4.6 | 4.25 | 3.62 | 5.16 | 0.03 | -0.07 | -0.31 | 0.39 | 0.30 | 1.80 | -0.09 | 0.13 | -0.07 | 2.094 | 0.198 | 9.23 | 12.9 |
| 4.7 | 4.37 | 4.01 | 4.32 | 0.05 | -0.09 | 0.16 | 0.36 | 0.34 | 1.61 | -0.06 | 0.02 | 0.03 | 2.066 | 0.187 | 8.91 | 12.6 |
| 4.8 | 4.88 | 4.27 | 5.14 | 0.03 | -0.10 | 0.14 | 0.52 | 0.71 | 3.56 | -0.17 | 0.00 | 0.29 | 2.213 | 0.361 | 17.56 | 15.8 |
| 4.9 | 5.24 | 4.39 | 3.30 | 0.32 | -0.14 | -0.01 | 1.27 | 1.17 | 2.84 | -0.14 | -0.05 | 0.36 | 2.117 | 0.416 | 20.66 | 15.1 |
| 5.0 | 5.14 | 3.90 | 3.25 | 0.31 | 0.00 | -0.01 | 1.70 | 0.98 | 1.98 | 0.20 | -0.19 | 0.24 | 2.059 | 0.378 | 19.16 | 13.5 |
| 5.1 | 4.85 | 4.12 | 3.63 | 0.00 | 0.01 | -0.38 | 3.55 | 2.04 | 3.74 | -0.08 | 0.17 | 0.73 | 2.171 | 0.717 | 37.05 | 18.2 |
| 5.2 | 3.95 | 4.10 | 2.27 | 0.01 | 0.13 | -0.24 | 3.15 | 1.56 | 2.79 | 0.29 | -0.26 | -0.22 | 1.962 | 0.637 | 33.57 | 15.1 |
| 5.3 | 2.73 | 3.72 | 3.22 | -0.03 | 0.17 | 0.23 | 3.17 | 2.22 | 2.25 | 0.11 | 0.16 | -0.09 | 1.915 | 0.666 | 35.78 | 14.6 |
| 5.4 | 2.81 | 3.61 | 2.86 | -0.05 | -0.03 | 0.18 | 2.53 | 1.67 | 2.08 | -0.17 | 0.19 | 0.06 | 1.847 | 0.567 | 31.01 | 12.6 |
| 5.5 | 2.54 | 3.49 | 2.62 | -0.07 | -0.08 | 0.33 | 3.08 | 2.19 | 2.57 | -0.30 | 0.05 | 0.74 | 1.841 | 0.710 | 39.56 | 14.2 |
| 5.6 | 2.78 | 3.88 | 3.15 | 0.35 | 0.06 | -0.22 | 1.59 | 1.46 | 1.75 | 0.16 | 0.17 | 0.28 | 1.859 | 0.430 | 24.42 | 11.2 |
| 5.7 | 2.37 | 3.41 | 2.39 | 0.07 | -0.27 | -0.11 | 2.14 | 2.61 | 2.49 | 0.05 | 0.15 | 0.00 | 1.784 | 0.677 | 39.12 | 13.2 |
| 5.8 | 1.99 | 2.72 | 2.67 | -0.13 | -0.35 | 0.10 | 1.65 | 1.76 | 2.05 | -0.08 | -0.15 | 0.18 | 1.661 | 0.548 | 32.23 | 10.0 |
| 5.9 | 2.74 | 3.95 | 2.66 | 0.32 | 0.14 | 0.18 | 1.56 | 2.26 | 2.33 | 0.13 | -0.21 | 0.43 | 1.851 | 0.554 | 33.15 | 12.3 |
| 6.0 | 2.27 | 2.65 | 1.63 | 0.47 | 0.15 | -0.44 | 1.68 | 2.65 | 2.30 | 0.03 | 0.02 | 0.68 | 1.627 | 0.680 | 41.33 | 12.1 |
| 6.1 | 2.24 | 1.65 | 1.98 | 0.03 | -0.15 | -0.63 | 1.60 | 3.44 | 1.81 | 0.95 | 0.12 | 0.51 | 1.576 | 0.725 | 44.83 | 12.4 |
| 6.2 | 2.26 | 1.71 | 1.84 | -0.27 | -0.18 | -0.70 | 1.61 | 1.81 | 1.75 | 0.52 | 0.05 | -0.15 | 1.504 | 0.573 | 35.99 | 9.6 |
| 6.3 | 2.33 | 2.07 | 2.04 | -0.32 | -0.07 | -0.20 | 1.13 | 1.37 | 1.31 | 0.21 | -0.01 | -0.15 | 1.524 | 0.417 | 26.61 | 7.1 |
| 6.4 | 2.45 | 2.08 | 2.18 | -0.41 | -0.22 | -0.25 | 1.07 | 1.28 | 1.08 | 0.16 | -0.08 | 0.00 | 1.540 | 0.371 | 24.10 | 6.8 |
| 6.5 | 3.00 | 2.73 | 2.88 | -0.36 | -0.19 | -0.23 | 1.34 | 1.30 | 1.17 | -0.02 | -0.10 | -0.11 | 1.733 | 0.366 | 24.14 | 8.8 |
| 6.6 | 2.68 | 2.61 | 2.95 | -0.18 | -0.13 | -0.11 | 1.74 | 1.59 | 1.60 | -0.17 | -0.29 | -0.05 | 1.725 | 0.476 | 31.87 | 9.8 |
| 6.7 | 2.52 | 2.67 | 2.90 | -0.05 | 0.01 | -0.19 | 1.12 | 0.98 | 1.25 | -0.07 | -0.08 | -0.12 | 1.675 | 0.332 | 22.58 | 7.8 |
| 6.8 | 2.83 | 3.07 | 3.11 | 0.00 | -0.11 | -0.05 | 1.42 | 1.76 | 2.21 | 0.04 | -0.15 | -0.15 | 1.803 | 0.498 | 34.34 | 11.0 |
| 6.9 | 2.77 | 2.53 | 2.57 | 0.01 | -0.17 | 0.20 | 1.38 | 1.75 | 1.68 | 0.05 | -0.06 | -0.13 | 1.688 | 0.475 | 33.21 | 9.5 |
| 7.0 | 2.74 | 2.82 | 2.91 | -0.21 | 0.21 | 0.32 | 1.56 | 2.00 | 2.52 | 0.27 | -0.44 | 0.63 | 1.775 | 0.571 | 40.52 | 11.7 |
| 7.1 | 2.79 | 2.63 | 2.30 | -0.29 | 0.11 | -0.39 | 1.71 | 1.98 | 2.26 | -0.03 | -0.01 | 0.43 | 1.705 | 0.581 | 41.82 | 11.3 |
| 7.2 | 2.55 | 2.26 | 2.20 | -0.14 | 0.06 | -0.47 | 1.81 | 1.86 | 2.01 | 0.18 | -0.21 | 0.11 | 1.636 | 0.579 | 42.27 | 10.5 |
| 7.3 | 2.77 | 2.52 | 2.48 | -0.37 | 0.01 | -0.51 | 1.61 | 1.57 | 1.84 | 0.07 | -0.16 | -0.16 | 1.685 | 0.496 | 36.71 | 9.7 |
| 7.4 | 2.63 | 2.73 | 2.24 | -0.49 | 0.08 | -0.25 | 1.57 | 1.61 | 2.01 | -0.18 | 0.06 | -0.11 | 1.674 | 0.518 | 38.82 | 9.8 |
| 7.5 | 2.92 | 2.82 | 2.19 | -0.16 | -0.01 | -0.30 | 2.06 | 2.20 | 2.31 | -0.36 | -0.39 | -0.15 | 1.742 | 0.629 | 47.80 | 12.0 |
| 7.6 | 2.63 | 2.48 | 2.11 | -0.15 | 0.31 | -0.28 | 1.72 | 1.81 | 1.57 | -0.31 | -0.02 | -0.06 | 1.635 | 0.519 | 40.00 | 9.4 |
| 7.7 | 2.55 | 2.41 | 2.32 | 0.01 | 0.08 | -0.17 | 1.98 | 2.24 | 2.05 | -0.23 | 0.05 | -0.39 | 1.678 | 0.623 | 48.59 | 11.2 |
| 7.8 | 2.45 | 2.11 | 2.59 | 0.03 | 0.04 | -0.02 | 2.05 | 1.99 | 2.31 | -0.05 | -0.25 | -0.36 | 1.669 | 0.634 | 50.16 | 11.3 |
| 7.9 | 2.60 | 2.29 | 2.07 | -0.16 | 0.14 | -0.06 | 1.82 | 1.77 | 2.39 | -0.18 | 0.07 | -0.10 | 1.639 | 0.608 | 48.65 | 10.7 |
| 8.0 | 2.58 | 2.39 | 1.94 | -0.01 | 0.11 | 0.02 | 2.18 | 2.16 | 2.34 | -0.25 | -0.08 | -0.36 | 1.660 | 0.671 | 54.43 | 11.9 |
| 8.1 | 2.17 | 2.09 | 1.66 | 0.09 | 0.20 | 0.12 | 2.36 | 2.01 | 2.08 | -0.35 | 0.03 | -0.10 | 1.564 | 0.688 | 56.45 | 11.4 |
| 8.2 | 2.52 | 2.54 | 2.01 | 0.02 | 0.13 | -0.04 | 2.06 | 1.89 | 1.97 | -0.17 | 0.08 | -0.26 | 1.648 | 0.599 | 49.75 | 10.6 |
| 8.3 | 2.25 | 2.41 | 1.86 | -0.03 | 0.09 | 0.14 | 2.07 | 1.98 | 1.85 | 0.01 | 0.07 | -0.10 | 1.597 | 0.616 | 51.86 | 10.4 |
| 8.4 | 1.96 | 1.99 | 1.77 | 0.20 | -0.08 | 0.17 | 2.44 | 2.58 | 2.08 | -0.33 | 0.13 | -0.18 | 1.573 | 0.753 | 64.11 | 12.5 |
| 8.5 | 2.08 | 2.02 | 1.91 | 0.08 | 0.10 | 0.25 | 2.27 | 2.19 | 2.06 | -0.04 | -0.06 | -0.03 | 1.575 | 0.690 | 59.40 | 11.4 |
| 8.6 | 2.03 | 1.87 | 1.31 | -0.08 | 0.08 | -0.04 | 2.27 | 2.23 | 2.51 | -0.07 | 0.17 | 0.18 | 1.525 | 0.767 | 66.86 | 12.6 |
| 8.7 | 1.89 | 2.05 | 1.54 | -0.08 | 0.11 | 0.09 | 2.04 | 2.03 | 1.50 | 0.11 | -0.06 | -0.18 | 1.489 | 0.624 | 55.01 | 9.5 |
| 8.8 | 1.39 | 1.63 | 1.57 | 0.15 | 0.04 | 0.11 | 2.43 | 2.52 | 1.82 | -0.38 | 0.11 | 0.01 | 1.459 | 0.773 | 68.96 | 12.2 |
| 8.9 | 1.24 | 1.34 | 1.58 | 0.24 | 0.05 | 0.13 | 2.11 | 2.15 | 1.67 | -0.03 | 0.03 | -0.11 | 1.379 | 0.716 | 64.58 | 10.8 |
| 9.0 | 1.15 | 1.34 | 1.63 | 0.28 | 0.03 | 0.21 | 1.58 | 1.78 | 1.61 | -0.12 | 0.12 | 0.10 | 1.327 | 0.624 | 56.91 | 8.9 |
| 9.1 | 1.55 | 1.44 | 1.70 | 0.23 | 0.01 | 0.13 | 1.52 | 1.98 | 1.63 | 0.14 | 0.05 | 0.02 | 1.393 | 0.614 | 56.64 | 8.7 |
| 9.2 | 1.57 | 1.43 | 1.68 | 0.14 | -0.06 | 0.10 | 1.52 | 1.75 | 1.73 | 0.05 | 0.06 | 0.15 | 1.385 | 0.601 | 56.09 | 8.5 |
| 9.3 | 1.62 | 1.48 | 1.65 | 0.11 | 0.00 | 0.06 | 1.53 | 1.74 | 1.68 | 0.11 | -0.04 | 0.11 | 1.391 | 0.593 | 55.86 | 8.3 |
| 9.4 | 1.71 | 1.45 | 1.57 | 0.09 | 0.04 | -0.03 | 1.54 | 1.87 | 1.74 | 0.12 | -0.01 | 0.12 | 1.398 | 0.613 | 58.43 | 8.8 |
| 9.5 | 1.75 | 1.24 | 1.57 | 0.00 | 0.07 | 0.06 | 1.56 | 1.63 | 1.59 | 0.13 | 0.07 | 0.09 | 1.365 | 0.583 | 56.16 | 8.1 |
| 9.6 | 1.75 | 1.42 | 1.66 | 0.00 | 0.00 | -0.01 | 1.66 | 1.46 | 1.59 | 0.02 | 0.06 | 0.12 | 1.390 | 0.565 | 54.97 | 7.8 |
| 9.7 | 1.55 | 1.54 | 1.61 | 0.00 | 0.00 | -0.05 | 1.85 | 1.59 | 1.76 | 0.04 | 0.04 | 0.13 | 1.396 | 0.620 | 60.97 | 8.8 |
| 9.8 | 1.49 | 1.55 | 1.57 | 0.03 | 0.00 | 0.01 | 1.78 | 1.67 | 1.81 | 0.08 | 0.03 | 0.10 | 1.391 | 0.631 | 62.65 | 9.0 |
| 9.9 | 1.60 | 1.43 | 1.55 | 0.01 | 0.00 | -0.09 | 1.47 | 1.62 | 1.70 | 0.02 | -0.02 | 0.08 | 1.367 | 0.584 | 58.63 | 8.0 |
| 10.0 | 1.55 | 1.35 | 1.32 | 0.02 | 0.04 | -0.04 | 1.65 | 1.57 | 1.67 | 0.06 | 0.01 | 0.07 | 1.333 | 0.611 | 61.97 | 8.4 |
| 10.1 | 1.60 | 1.39 | 1.38 | 0.02 | 0.04 | -0.12 | 1.51 | 1.49 | 1.69 | 0.02 | 0.02 | 0.07 | 1.340 | 0.582 | 59.61 | 7.9 |
| 10.2 | 1.60 | 1.47 | 1.34 | 0.04 | 0.05 | -0.05 | 1.65 | 1.43 | 1.51 | 0.04 | 0.07 | -0.01 | 1.340 | 0.571 | 59.05 | 7.6 |
| 10.3 | 1.49 | 1.49 | 1.41 | 0.04 | -0.03 | -0.05 | 1.62 | 1.51 | 1.49 | 0.10 | 0.04 | 0.05 | 1.339 | 0.574 | 59.97 | 7.7 |
| 10.4 | 1.49 | 1.45 | 1.39 | 0.00 | -0.03 | -0.09 | 1.46 | 1.44 | 1.39 | 0.08 | 0.07 | 0.02 | 1.318 | 0.543 | 57.22 | 7.0 |
| 10.5 | 1.56 | 1.43 | 1.51 | -0.04 | -0.03 | -0.06 | 1.48 | 1.44 | 1.44 | 0.13 | -0.01 | 0.03 | 1.340 | 0.542 | 57.71 | 7.1 |
| 10.6 | 1.61 | 1.50 | 1.53 | -0.10 | 0.00 | -0.08 | 1.57 | 1.39 | 1.43 | 0.11 | 0.00 | -0.04 | 1.355 | 0.540 | 57.97 | 7.2 |
| 10.7 | 1.45 | 1.47 | 1.51 | -0.12 | 0.03 | -0.05 | 1.46 | 1.37 | 1.37 | 0.06 | 0.02 | 0.00 | 1.325 | 0.528 | 57.31 | 6.8 |
| 10.8 | 1.60 | 1.54 | 1.53 | -0.03 | 0.02 | -0.08 | 1.45 | 1.38 | 1.43 | 0.04 | 0.00 | 0.03 | 1.354 | 0.524 | 57.34 | 6.9 |
| 10.9 | 1.51 | 1.54 | 1.60 | -0.10 | 0.07 | -0.07 | 1.43 | 1.38 | 1.34 | 0.05 | 0.07 | -0.04 | 1.346 | 0.514 | 56.79 | 6.7 |
| 11.0 | 1.63 | 1.52 | 1.57 | -0.12 | -0.01 | -0.08 | 1.45 | 1.38 | 1.48 | 0.04 | 0.02 | 0.01 | 1.362 | 0.528 | 58.90 | 7.0 |
| 11.1 | 1.51 | 1.54 | 1.54 | -0.07 | 0.03 | -0.10 | 1.43 | 1.34 | 1.40 | -0.01 | 0.03 | -0.08 | 1.340 | 0.519 | 58.36 | 6.7 |
| 11.2 | 1.53 | 1.55 | 1.61 | -0.04 | 0.04 | -0.01 | 1.44 | 1.43 | 1.55 | 0.03 | 0.11 | -0.06 | 1.362 | 0.540 | 61.33 | 7.2 |
| 11.3 | 1.66 | 1.62 | 1.51 | -0.14 | -0.01 | -0.06 | 1.41 | 1.43 | 1.50 | 0.03 | 0.09 | -0.05 | 1.369 | 0.527 | 60.34 | 7.1 |
| 11.4 | 1.65 | 1.53 | 1.55 | -0.12 | -0.05 | 0.01 | 1.51 | 1.43 | 1.46 | -0.02 | 0.07 | -0.04 | 1.366 | 0.537 | 62.03 | 7.2 |
| 11.5 | 1.68 | 1.59 | 1.57 | -0.13 | -0.04 | -0.03 | 1.52 | 1.48 | 1.42 | -0.01 | 0.06 | -0.04 | 1.379 | 0.534 | 62.25 | 7.2 |
| 11.6 | 1.58 | 1.58 | 1.60 | -0.12 | -0.01 | -0.04 | 1.62 | 1.42 | 1.51 | -0.05 | 0.05 | -0.04 | 1.376 | 0.552 | 64.89 | 7.5 |
| 11.7 | 1.58 | 1.62 | 1.60 | -0.13 | -0.05 | -0.04 | 1.70 | 1.59 | 1.60 | -0.06 | 0.05 | -0.09 | 1.393 | 0.585 | 69.32 | 8.2 |
| 11.8 | 1.41 | 1.46 | 1.51 | -0.13 | -0.05 | 0.03 | 1.63 | 1.53 | 1.55 | -0.13 | 0.04 | -0.09 | 1.342 | 0.584 | 69.84 | 7.9 |
| 11.9 | 1.50 | 1.45 | 1.50 | -0.11 | -0.07 | 0.04 | 1.59 | 1.49 | 1.69 | -0.17 | 0.01 | -0.04 | 1.353 | 0.589 | 71.04 | 8.0 |
| 12.0 | 1.41 | 1.48 | 1.45 | -0.03 | -0.06 | 0.06 | 1.53 | 1.46 | 1.55 | -0.13 | -0.01 | -0.06 | 1.332 | 0.570 | 69.27 | 7.5 |
| 12.1 | 1.46 | 1.50 | 1.34 | -0.05 | 0.07 | 0.01 | 1.53 | 1.44 | 1.60 | -0.14 | -0.07 | 0.03 | 1.328 | 0.573 | 70.32 | 7.6 |
| 12.2 | 1.34 | 1.51 | 1.36 | 0.01 | 0.09 | -0.05 | 1.69 | 1.77 | 1.66 | -0.25 | 0.01 | -0.04 | 1.345 | 0.635 | 78.50 | 8.8 |
| 12.3 | 1.33 | 1.24 | 1.25 | 0.11 | 0.00 | 0.03 | 1.55 | 1.59 | 1.52 | -0.15 | 0.10 | -0.08 | 1.281 | 0.607 | 75.71 | 8.1 |
| 12.4 | 1.22 | 1.25 | 1.30 | 0.09 | -0.08 | 0.06 | 1.53 | 1.48 | 1.57 | -0.08 | 0.05 | -0.04 | 1.272 | 0.601 | 75.54 | 7.9 |
| 12.5 | 1.36 | 1.27 | 1.24 | 0.07 | -0.03 | 0.09 | 1.44 | 1.46 | 1.52 | -0.09 | 0.02 | -0.06 | 1.274 | 0.579 | 73.36 | 7.5 |
| 12.6 | 1.37 | 1.31 | 1.33 | 0.09 | -0.06 | 0.09 | 1.54 | 1.41 | 1.48 | -0.08 | 0.06 | -0.02 | 1.290 | 0.574 | 73.25 | 7.5 |
| 12.7 | 1.34 | 1.41 | 1.30 | 0.09 | -0.07 | 0.03 | 1.48 | 1.49 | 1.56 | -0.04 | 0.02 | 0.01 | 1.299 | 0.581 | 74.85 | 7.6 |
| 12.8 | 1.30 | 1.33 | 1.21 | 0.08 | -0.07 | 0.09 | 1.58 | 1.51 | 1.54 | -0.04 | 0.01 | -0.01 | 1.282 | 0.602 | 78.08 | 8.0 |
| 12.9 | 1.35 | 1.27 | 1.30 | 0.04 | -0.05 | 0.07 | 1.60 | 1.57 | 1.53 | -0.07 | -0.05 | 0.04 | 1.294 | 0.605 | 79.13 | 8.1 |
| 13.0 | 1.13 | 1.23 | 1.16 | 0.05 | -0.04 | -0.01 | 1.54 | 1.43 | 1.42 | -0.03 | -0.01 | 0.03 | 1.234 | 0.593 | 78.19 | 7.6 |
| 13.1 | 1.26 | 1.28 | 1.32 | 0.05 | -0.02 | 0.07 | 1.44 | 1.51 | 1.47 | -0.06 | -0.01 | -0.02 | 1.273 | 0.578 | 76.81 | 7.5 |
| 13.2 | 1.25 | 1.18 | 1.29 | 0.09 | -0.01 | 0.06 | 1.36 | 1.41 | 1.44 | -0.02 | -0.02 | 0.05 | 1.248 | 0.562 | 75.23 | 7.1 |
| 13.3 | 1.29 | 1.19 | 1.18 | 0.08 | 0.00 | 0.04 | 1.45 | 1.35 | 1.48 | 0.04 | 0.03 | 0.00 | 1.245 | 0.573 | 77.30 | 7.3 |
| 13.4 | 1.30 | 1.23 | 1.22 | 0.02 | -0.04 | 0.06 | 1.46 | 1.37 | 1.42 | 0.01 | -0.01 | 0.00 | 1.252 | 0.566 | 76.81 | 7.1 |
| 13.5 | 1.28 | 1.29 | 1.27 | 0.01 | -0.05 | 0.07 | 1.57 | 1.32 | 1.41 | -0.03 | 0.03 | 0.03 | 1.265 | 0.567 | 77.51 | 7.2 |
| 13.6 | 1.17 | 1.35 | 1.32 | 0.06 | -0.02 | 0.06 | 1.55 | 1.48 | 1.49 | -0.07 | -0.02 | 0.07 | 1.277 | 0.591 | 81.50 | 7.7 |
| 13.7 | 1.25 | 1.25 | 1.28 | 0.10 | 0.00 | 0.03 | 1.35 | 1.41 | 1.49 | -0.01 | -0.01 | 0.09 | 1.256 | 0.564 | 78.27 | 7.1 |
| 13.8 | 1.21 | 1.19 | 1.22 | 0.04 | -0.01 | 0.02 | 1.48 | 1.37 | 1.45 | 0.00 | -0.03 | 0.01 | 1.240 | 0.578 | 80.81 | 7.3 |
| 13.9 | 1.14 | 1.24 | 1.18 | 0.12 | -0.05 | 0.11 | 1.44 | 1.32 | 1.45 | 0.01 | 0.07 | 0.05 | 1.231 | 0.571 | 80.43 | 7.2 |
| 14.0 | 1.14 | 1.32 | 1.25 | 0.02 | 0.01 | 0.08 | 1.55 | 1.44 | 1.53 | 0.08 | -0.02 | 0.13 | 1.262 | 0.597 | 84.66 | 7.8 |
| 14.5 | 1.05 | 1.14 | 0.99 | -0.01 | -0.04 | -0.05 | 1.49 | 1.43 | 1.57 | -0.01 | 0.02 | 0.07 | 1.203 | 0.621 | 91.34 | 8.2 |
| 15.0 | 1.08 | 1.13 | 0.99 | 0.00 | -0.01 | -0.04 | 1.44 | 1.43 | 1.37 | -0.05 | -0.01 | 0.00 | 1.191 | 0.593 | 90.14 | 7.5 |
| 15.5 | 0.99 | 1.03 | 1.01 | -0.02 | 0.01 | 0.00 | 1.27 | 1.36 | 1.45 | -0.01 | -0.01 | 0.05 | 1.162 | 0.584 | 91.78 | 7.3 |
| 16.0 | 1.03 | 1.08 | 0.91 | 0.03 | -0.05 | -0.08 | 1.22 | 1.35 | 1.35 | 0.02 | 0.03 | 0.06 | 1.153 | 0.567 | 92.03 | 7.0 |
| 16.5 | 1.11 | 1.04 | 0.92 | 0.06 | -0.02 | -0.02 | 1.29 | 1.33 | 1.35 | -0.02 | -0.04 | 0.03 | 1.162 | 0.570 | 95.39 | 7.1 |
| 17.0 | 0.91 | 0.88 | 0.83 | 0.01 | 0.00 | -0.05 | 1.34 | 1.35 | 1.27 | 0.01 | 0.00 | 0.02 | 1.108 | 0.596 | 102.71 | 7.7 |
| 17.5 | 0.92 | 0.99 | 0.85 | 0.07 | -0.05 | -0.07 | 1.32 | 1.35 | 1.27 | 0.04 | 0.04 | 0.01 | 1.123 | 0.585 | 103.80 | 7.4 |
| 18.0 | 0.85 | 0.84 | 0.80 | 0.03 | -0.02 | -0.05 | 1.36 | 1.35 | 1.27 | -0.02 | 0.01 | -0.04 | 1.094 | 0.607 | 110.66 | 7.9 |
| 18.5 | 0.81 | 0.82 | 0.76 | 0.01 | -0.03 | -0.05 | 1.31 | 1.38 | 1.26 | 0.04 | -0.04 | -0.06 | 1.080 | 0.610 | 114.34 | 8.1 |
| 19.0 | 0.74 | 0.72 | 0.70 | -0.02 | 0.04 | -0.04 | 1.29 | 1.30 | 1.20 | 0.01 | 0.00 | -0.07 | 1.043 | 0.606 | 116.71 | 8.1 |
| 19.5 | 0.65 | 0.64 | 0.72 | -0.02 | 0.01 | 0.03 | 1.28 | 1.28 | 1.18 | 0.01 | 0.01 | -0.05 | 1.020 | 0.610 | 120.60 | 8.4 |
| 20.0 | 0.64 | 0.53 | 0.64 | -0.01 | -0.04 | 0.05 | 1.27 | 1.32 | 1.18 | -0.02 | -0.01 | -0.04 | 0.999 | 0.629 | 127.49 | 9.0 |
| 20.5 | 0.52 | 0.48 | 0.59 | 0.04 | -0.02 | 0.03 | 1.21 | 1.17 | 1.16 | 0.02 | -0.03 | -0.04 | 0.954 | 0.618 | 128.45 | 9.2 |
| 21.0 | 0.44 | 0.43 | 0.46 | 0.00 | -0.01 | 0.03 | 1.10 | 1.11 | 1.14 | 0.00 | -0.03 | 0.00 | 0.908 | 0.615 | 130.85 | 9.6 |
| 21.5 | 0.48 | 0.37 | 0.41 | -0.01 | 0.03 | 0.02 | 1.07 | 1.06 | 1.12 | 0.04 | -0.02 | -0.02 | 0.888 | 0.608 | 132.42 | 9.7 |
| 22.0 | 0.34 | 0.35 | 0.33 | 0.00 | 0.01 | 0.02 | 1.04 | 0.98 | 1.01 | 0.01 | -0.03 | -0.03 | 0.839 | 0.602 | 134.23 | 10.4 |
| 22.5 | 0.29 | 0.32 | 0.28 | -0.03 | 0.02 | 0.01 | 0.89 | 0.94 | 0.90 | 0.03 | 0.01 | 0.00 | 0.791 | 0.574 | 130.84 | 10.6 |
| 23.0 | 0.35 | 0.29 | 0.28 | 0.00 | 0.02 | 0.00 | 0.83 | 0.82 | 0.82 | -0.01 | -0.01 | -0.01 | 0.768 | 0.535 | 124.61 | 10.0 |
| 23.5 | 0.32 | 0.29 | 0.33 | -0.01 | 0.02 | 0.01 | 0.75 | 0.75 | 0.73 | 0.01 | 0.00 | 0.01 | 0.748 | 0.496 | 118.22 | 9.4 |
| 24.0 | 0.32 | 0.33 | 0.33 | -0.01 | 0.00 | 0.00 | 0.69 | 0.65 | 0.66 | 0.02 | 0.01 | -0.01 | 0.731 | 0.455 | 110.58 | 8.7 |
| 24.5 | 0.36 | 0.37 | 0.39 | 0.00 | 0.01 | -0.01 | 0.62 | 0.60 | 0.59 | 0.00 | 0.01 | 0.01 | 0.737 | 0.409 | 101.62 | 7.4 |
| 25.0 | 0.42 | 0.43 | 0.42 | 0.01 | 0.00 | 0.00 | 0.58 | 0.61 | 0.61 | 0.00 | 0.01 | 0.00 | 0.761 | 0.395 | 100.09 | 6.5 |

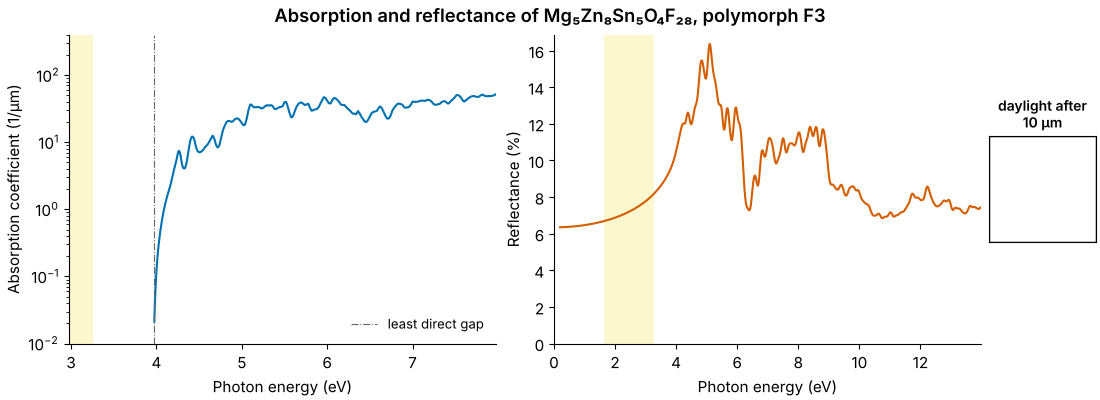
The absorption coefficient of the mean permittivity (left), and the reflectance face on as a mean over polarisations, smoothed by 0.05 eV (middle), moved up by 0.70 eV to HSE06's gap. Yellow marks the visible range. The square is the colour of daylight after 10 µm of the crystal, with no loss to reflection.

Daylight that has passed 10 µm of the crystal has the CIELAB coordinates L* 100, a* 0, b* 0, which is colourless. With no shift it has L* 100, a* 0, b* 0, which is colourless. Daylight and the eye are the CIE's standards, D65 and the observer of 1931. Excitons, which are left out, absorb below the gap, and so could colour it.

These are the most prominent peaks of the mean ε₂ between bands below 14 eV, after smoothing by 0.1 eV. The shares are those of the transitions within 0.25 eV of each, by the shells on which they start and end.

| Energy (eV) | ε₂ | Largest shares |
| --- | --- | --- |
| 5.22 | 2.45 | O p → Sn p 14%, F p → Sn p 12% and Sn s → Sn p 12% |
| 8.44 | 2.19 | F p → Sn p 22% and F p → F p 8% |

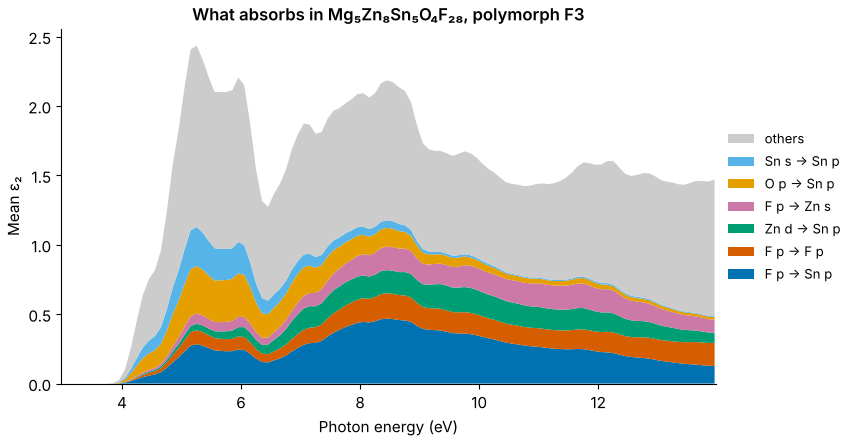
The mean ε₂, moved up by 0.70 eV to HSE06's gap, smoothed by 0.1 eV and split by the shells on which its transitions start and end. The shares are those at the coarser mesh's points, by the states' weights in the atoms' spheres.

#### Energy loss and films

A fast electron loses energy in proportion to −Im(1/ε), which peaks at a plasmon, where ε₁ passes through zero. A peak at which ε₁ stays far from zero comes from transitions between bands, and the main plasmon can lie above the range shown. Local fields, which are left out, move such peaks, and transitions above 30 eV count here only by their static part. The curve is highest near the end of its range, and isn't reliable there, since local fields can damp such a rise strongly and the calculated bands are running out.

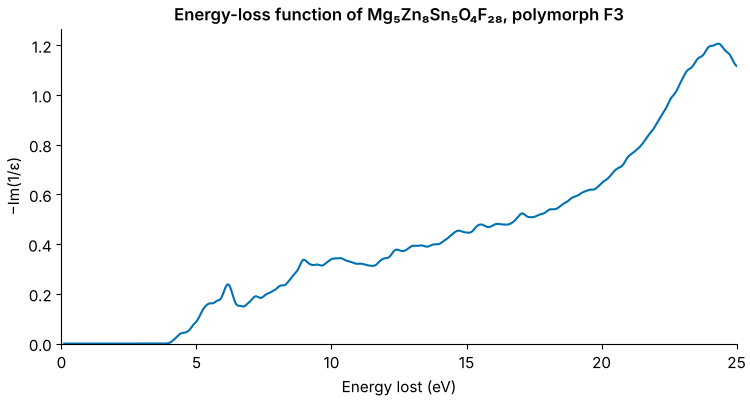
The loss function of the mean permittivity, as fast electrons would see it at small angles, moved up by 0.70 eV to HSE06's gap, smoothed by 0.1 eV.

A free-standing film of thickness d passes the share |(1 − r²) e^(iδ) / (1 − r² e^(2iδ))|² of the light, with r = (√ε − 1)/(√ε + 1) and δ = 2π √ε d/λ. The table gives it in %, for the mean permittivity.

| Wavelength (nm) | 50 nm | 200 nm | 1000 nm |
| --- | --- | --- | --- |
| 193 | 32.2 | 1.2 | 0.0 |
| 248 | 32.3 | 1.7 | 0.0 |
| 355 | 70.8 | 98.4 | 77.6 |
| 405 | 73.7 | 85.0 | 87.4 |
| 486 | 78.4 | 75.6 | 92.9 |
| 589 | 83.2 | 92.7 | 92.0 |
| 656 | 85.7 | 99.5 | 90.0 |
| 1064 | 93.6 | 80.1 | 93.0 |
| 1550 | 96.8 | 78.1 | 93.2 |
| 2500 | 98.7 | 86.1 | 81.7 |

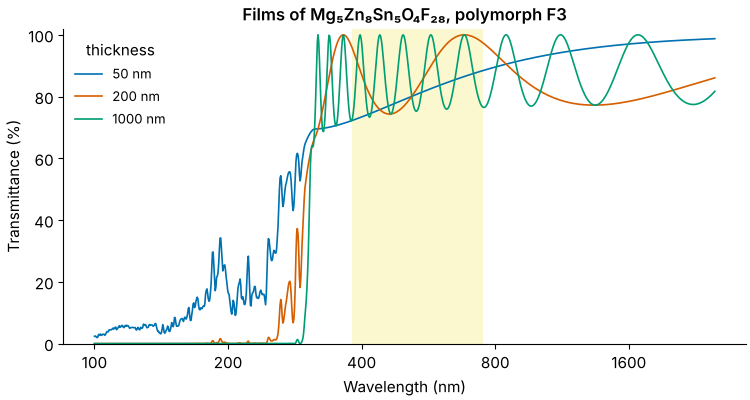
The transmittance of free-standing films of fine grains, with their interference fringes, moved up by 0.70 eV to HSE06's gap. Yellow marks the visible range.

#### Refractive index

Under the gap the principal indices are the roots of the tensor's eigenvalues, and the birefringence is the greatest less the least. The lattice's part, which lowers the index in the infrared, is left out.

| Wavelength (nm) | Least | Middle | Greatest | Mean | Birefringence |
| --- | --- | --- | --- | --- | --- |
| 355 | 1.789 | 1.793 | 1.909 | 1.830 | 0.120 |
| 405 | 1.747 | 1.748 | 1.841 | 1.779 | 0.095 |
| 486 | 1.713 | 1.713 | 1.791 | 1.739 | 0.079 |
| 589 | 1.691 | 1.692 | 1.762 | 1.715 | 0.071 |
| 656 | 1.683 | 1.684 | 1.751 | 1.706 | 0.068 |
| 1064 | 1.664 | 1.665 | 1.726 | 1.685 | 0.062 |
| 1550 | 1.659 | 1.659 | 1.719 | 1.679 | 0.060 |
| 2500 | 1.656 | 1.656 | 1.715 | 1.675 | 0.059 |
| 5000 | 1.654 | 1.655 | 1.713 | 1.674 | 0.059 |

The Abbe number is (n₅₈₉ − 1)/(n₄₈₆ − n₆₅₆) = 0.7152/0.03273 = 22. Infrared phonons and excitons, which are missing, would both lower it.

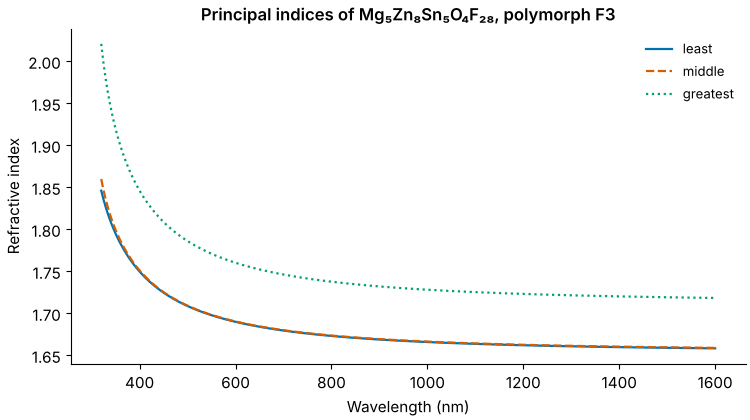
The three principal refractive indices where the crystal doesn't absorb by direct transitions, moved up by 0.70 eV to HSE06's gap. The lattice's part is left out.

Up to 2.98 eV the mean permittivity fits Sellmeier's form n² = 1.8913 + 0.9100 λ²/(λ² − 0.04673), with λ in µm, and misses by 2.0e-04 as a root mean square. From it come the group index, n − λ dn/dλ, and the dispersion of the group velocity, λ³/(2πc²) d²n/dλ². The lattice's part, which turns the dispersion negative in the infrared, is left out.

| Wavelength (nm) | Index | Group index | Dispersion (fs²/mm) |
| --- | --- | --- | --- |
| 486 | 1.739 | 1.900 | 539 |
| 589 | 1.716 | 1.811 | 355 |
| 656 | 1.707 | 1.779 | 292 |
| 1064 | 1.685 | 1.710 | 144 |
| 1550 | 1.679 | 1.690 | 92 |
| 2500 | 1.676 | 1.680 | 55 |

#### Excitons

The gap is indirect, so this is the exciton between the two band edges, and not the one that light makes directly. The band structure's run gave the edges' curvatures along x, y and z, as inverse masses in units of the free electron's: 0.042, 0.094, 0.021 for holes and 1.129, 0.525, 0.903 for electrons. Their means are 0.052 and 0.852, so the reduced mass is μ = 1/(0.052 + 0.852) = 1.105. With the electronic permittivity ε = 2.80, the hydrogen model binds an exciton by 13.606 eV × μ/ε² = 1917 meV, at a radius of 0.529 Å × ε/μ = 1.3 Å. That radius is under 8 Å, the least at which the model is trusted here, so the number only says that the exciton is tightly bound.

#### As a solar absorber

A film of thickness d with a mirror behind it absorbs the share 1 − exp(−2αd) of each energy in the standard spectrum AM1.5G (ASTM G173, 1000 W/m²), which gives its short-circuit current J. Its dark current is taken as the emission of a perfect absorber with its gap of 3.9613 eV, without spin–orbit coupling, at 300 K: J₀ = 2πq (kT)³ (x² + 2x + 2) exp(−x)/(h³c²) = 1.85e-60 mA/cm², with q the electron's charge and x the gap over kT. So a weak edge lowers the current, and isn't allowed to raise the open-circuit voltage, V = kT ln(J/J₀ + 1)/q. The efficiency is the greatest power on the diode's curve, J × V × the fill factor, over the sunlight's. All the sunlight above the gap would give 0.0 mA/cm² and 0.0%, which is Shockley and Queisser's limit. Defects, reflection and transport are left out.

| Thickness (nm) | J (mA/cm²) | Share of the light above the gap (%) | V (V) | Fill factor | Efficiency (%) |
| --- | --- | --- | --- | --- | --- |
| 50 | 0.00 | 2 | 3.338 | 0.955 | 0.0 |
| 100 | 0.00 | 4 | 3.355 | 0.955 | 0.0 |
| 200 | 0.00 | 7 | 3.372 | 0.955 | 0.0 |
| 500 | 0.00 | 16 | 3.391 | 0.955 | 0.0 |
| 1000 | 0.00 | 25 | 3.404 | 0.956 | 0.0 |
| 2000 | 0.00 | 37 | 3.414 | 0.956 | 0.0 |
| 5000 | 0.01 | 53 | 3.423 | 0.956 | 0.0 |

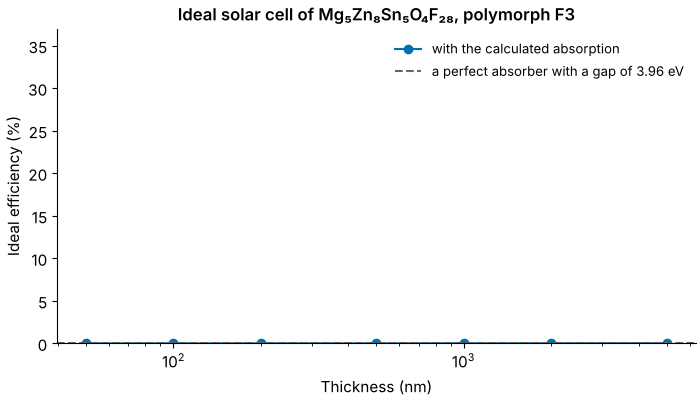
An ideal solar cell's efficiency against the film's thickness, with two passes of the light and a perfect absorber's dark current.

#### Error bars

Each value was found again from the coarser mesh's spectrum, and with the gap raised by its own error bar. Its error bar is the root of the sum of the two changes' squares. That covers the sampling of the Brillouin zone alone, and not along a₃, where both meshes have the same count. The last column has each value with r²SCAN+rVV10's own gap, and so shows how much it hangs on the functional. Neither covers excitons, local fields or the lattice's motion.

|  | Finer mesh | Coarser mesh | Gap raised by its error bar | ± | With no shift |
| --- | --- | --- | --- | --- | --- |
| Mean electronic permittivity after the shift | 2.801 | 2.804 | 2.791 | 0.010 | 2.959 |
| Least principal permittivity | 2.735 | 2.736 | 2.725 | 0.009 | 2.882 |
| Greatest principal permittivity | 2.932 | 2.933 | 2.921 | 0.011 | 3.113 |
| Mean index at 589 nm | 1.7152 | 1.7162 | 1.7112 | 0.0041 | 1.7818 |
| Birefringence at 589 nm without local fields | 0.0708 | 0.0708 | 0.0699 | 0.0009 | 0.0884 |
| Abbe number | 21.9 | 21.8 | 22.4 | 0.5 | 14.7 |
| Energy at which absorption first reaches 1 per µm (eV) | 4.089 | 4.095 | 4.137 | 0.049 | 3.400 |
| Absorption 0.5 eV above the least direct gap (1/µm) | 7.72 | 6.74 | 7.77 | 0.98 | 6.37 |
| Absorption 1 eV above the least direct gap (1/µm) | 21.37 | 20.65 | 21.65 | 0.77 | 18.28 |
| Ideal solar efficiency of a 500 nm film (%) | 0.01 | 0.00 | 0.00 | 0.01 | 1.76 |
| Ideal solar efficiency of a 2 µm film (%) | 0.01 | 0.00 | 0.00 | 0.01 | 2.13 |
| Solar limit of a perfect absorber with the same gap (%) | 0.04 | 0.04 | 0.01 | 0.02 | 2.52 |
| Reflectance at 589 nm (%) | 6.94 | 6.95 | 6.88 | 0.06 | 7.90 |

The error bar of HSE06's gaps is the 0.0496 eV between its two meshes, and covers the mesh alone.

#### Limits

The shift rests on HSE06. Another hybrid can give another gap, which the error bars don't cover.

The exciton's radius is too small for the hydrogen model, so its binding is only a rough size.

Local fields differ between the axes, so they can change the birefringence by far more than its error bar here. A self-consistent response to a field includes them, and this spectrum doesn't.



Further known sources of error: the limited number of empty bands.

## Carrier masses of Mg5Zn8Sn5O4F28 (F3)

The bands are VASP's, in r²SCAN, with a Hubbard U where the polymorph has one.

The values are those of state F3-1, which stands for the polymorph.

### The bands

The cell, in Å, is the one relaxed in r²SCAN+rVV10, with 50 atoms. Tensors below are in its Cartesian frame, directions in square brackets are the nearest short multiples of its vectors, within 8°, and k-points are fractions of its reciprocal vectors.

```
    6.4997    -0.0237     0.0091
    0.7030     9.9113    -0.0111
    0.0523     3.4413     9.7124
```

The density was found in r²SCAN without spin–orbit coupling, in VASP, with plane waves to 500 eV on a 4×3×3 mesh. rVV10, which serves the forces, is left out.

VASP printed these iterations, with the energy, its change and the residuals:

```
       N       E                     dE             d eps       ncg     rms          rms(c)
DAV:   1    -0.461945555720E+03   -0.46195E+03   -0.83675E+00 17376   0.256E+01    0.247E+00
DAV:   2    -0.461893391732E+03    0.52164E-01   -0.10830E+00 13632   0.201E+01    0.123E+00
DAV:   3    -0.461933597515E+03   -0.40206E-01   -0.67409E-01 15232   0.104E+01    0.704E-01
DAV:   4    -0.461954559821E+03   -0.20962E-01   -0.21757E-01 15856   0.530E+00    0.553E-01
DAV:   5    -0.461963176209E+03   -0.86164E-02   -0.94312E-02 18432   0.200E+00    0.380E-01
DAV:   6    -0.461963373403E+03   -0.19719E-03   -0.85628E-03 12576   0.166E+00    0.115E-01
DAV:   7    -0.461963625818E+03   -0.25242E-03   -0.10217E-02 17504   0.757E-01    0.448E-02
DAV:   8    -0.461963573364E+03    0.52454E-04   -0.87803E-04 11744   0.385E-01    0.326E-02
DAV:   9    -0.461963505341E+03    0.68023E-04   -0.17367E-04  7272   0.343E-01    0.172E-02
DAV:  10    -0.461963356779E+03    0.14856E-03   -0.27966E-04  7696   0.115E-01    0.108E-02
DAV:  11    -0.461963338432E+03    0.18348E-04   -0.81531E-05  6688   0.155E-01    0.662E-03
DAV:  12    -0.461963319039E+03    0.19393E-04   -0.35973E-05  6688   0.115E-01    0.306E-03
DAV:  13    -0.461963308528E+03    0.10511E-04   -0.40055E-05  6472   0.794E-02    0.304E-03
DAV:  14    -0.461963299258E+03    0.92703E-05   -0.31384E-05  6256   0.872E-02
   1 F= -.46196330E+03 E0= -.46196330E+03  d E =-.327198E-18
```

Transport needs the bands' slopes within a few kT of each edge, which a uniform mesh smooths over where a valley is narrow. So the levels were found on a 6×6×4 mesh, and its spacing was then halved, up to three times, wherever a band bends sharply near an edge. That gave 83 distinct k-points, 76 of them on the uniform mesh. 5 valence and 6 conduction bands come within 1.2 eV of the edges, and BoltzTraP2 fitted each by a Fourier series that reaches 104 Å in real space. The density, the levels and the fit took 5398 s on 16 CPUs (Intel Xeon).

These are the levels in eV that VASP returned at those k-points, beginning with the nearest to either edge. V1 is the highest valence level and C1 the lowest conduction level.

| k | V3 | V2 | V1 | C1 | C2 | C3 |
| --- | --- | --- | --- | --- | --- | --- |
| (0.5, 0.5, 0) | 2.1092 | 2.1276 | 2.5835 | 5.8627 | 6.3594 | 6.6896 |
| (0, 0, 0.5) | 1.8874 | 2.2065 | 2.6000 | 6.2249 | 6.3639 | 6.6380 |
| (0.5, 0, 0) | 2.1038 | 2.1347 | 2.5986 | 6.0188 | 6.2998 | 6.5822 |
| (0, 0.167, 0.5) | 1.8817 | 2.2080 | 2.5980 | 6.2230 | 6.3167 | 6.7153 |
| (0.167, 0, 0.5) | 1.9161 | 2.2023 | 2.5972 | 6.2245 | 6.4012 | 6.5057 |
| (0.5, 0, 0.25) | 2.0450 | 2.1717 | 2.5966 | 6.0786 | 6.2730 | 6.5732 |
| (0.167, 0.167, 0.5) | 1.9166 | 2.2008 | 2.5954 | 6.2254 | 6.3293 | 6.5914 |
| (0.333, 0, −0.25) | 2.0310 | 2.1725 | 2.5951 | 6.1877 | 6.2658 | 6.5792 |
| (0.5, 0.167, 0) | 2.1046 | 2.1336 | 2.5949 | 5.9738 | 6.3072 | 6.6173 |
| (0.333, 0, 0) | 2.0966 | 2.1357 | 2.5947 | 6.1096 | 6.3179 | 6.7060 |
| (0.5, 0, 0.5) | 1.9985 | 2.1890 | 2.5945 | 6.1607 | 6.2113 | 6.5042 |
| (0.333, 0, 0.5) | 1.9717 | 2.1934 | 2.5944 | 6.1679 | 6.3043 | 6.5119 |
| (0.167, −0.167, 0.5) | 1.9111 | 2.2052 | 2.5943 | 6.2247 | 6.3557 | 6.5743 |
| (0, 0.333, 0.5) | 1.8796 | 2.2102 | 2.5940 | 6.2074 | 6.2806 | 6.6399 |
| (0.333, 0, 0.25) | 2.0260 | 2.1777 | 2.5939 | 6.1192 | 6.3494 | 6.6395 |
| (0.5, 0.167, 0.25) | 2.0506 | 2.1680 | 2.5931 | 6.0956 | 6.2522 | 6.4773 |
| (0.5, 0.167, −0.25) | 2.0409 | 2.1734 | 2.5928 | 6.0102 | 6.2885 | 6.6547 |
| (0.167, 0, −0.25) | 1.9935 | 2.1810 | 2.5926 | 6.2991 | 6.4542 | 6.5746 |
| (0.333, 0.167, −0.25) | 2.0324 | 2.1712 | 2.5925 | 6.1338 | 6.2680 | 6.6277 |
| (0.333, −0.167, −0.25) | 2.0340 | 2.1696 | 2.5922 | 6.1345 | 6.3605 | 6.4825 |
| (0.333, −0.167, 0) | 2.0925 | 2.1381 | 2.5921 | 6.0415 | 6.4127 | 6.6617 |
| (0, 0.5, 0.5) | 1.8821 | 2.2110 | 2.5920 | 6.1984 | 6.2746 | 6.5809 |
| (0.167, 0.167, −0.25) | 1.9984 | 2.1804 | 2.5917 | 6.3008 | 6.3892 | 6.5785 |
| (0.333, 0.167, 0.5) | 1.9751 | 2.1904 | 2.5917 | 6.1566 | 6.3195 | 6.4763 |
| (0.5, 0.417, 0) | 2.1086 | 2.1285 | 2.5845 | 5.8715 | 6.3529 | 6.6841 |
| (0, 0, 0.25) | 1.9746 | 2.1874 | 2.5914 | 6.3402 | 6.4412 | 6.6560 |
| (0.167, 0, 0.25) | 1.9926 | 2.1856 | 2.5914 | 6.2634 | 6.4238 | 6.6030 |
| (0.333, 0.167, 0) | 2.0981 | 2.1368 | 2.5913 | 6.1107 | 6.2601 | 6.7309 |
| (0.167, 0.333, 0.5) | 1.9117 | 2.2023 | 2.5909 | 6.2231 | 6.2949 | 6.5238 |
| (0.5, 0.167, 0.5) | 2.0001 | 2.1876 | 2.5909 | 6.1410 | 6.2322 | 6.4348 |
| (0, 0.167, −0.25) | 1.9768 | 2.1905 | 2.5907 | 6.2903 | 6.4633 | 6.6503 |
| (0.333, −0.167, 0.5) | 1.9706 | 2.1945 | 2.5907 | 6.1561 | 6.3096 | 6.4782 |
| (0.333, 0.167, 0.25) | 2.0296 | 2.1763 | 2.5905 | 6.1693 | 6.2690 | 6.5512 |
| (0.333, −0.167, 0.25) | 2.0190 | 2.1827 | 2.5905 | 6.0643 | 6.3988 | 6.6343 |
| (0.167, −0.167, −0.25) | 1.9937 | 2.1805 | 2.5904 | 6.2872 | 6.4186 | 6.5600 |
| (0.167, −0.333, 0.5) | 1.9115 | 2.2062 | 2.5897 | 6.2387 | 6.3075 | 6.4472 |
| (0.167, −0.167, 0.25) | 1.9886 | 2.1916 | 2.5895 | 6.2292 | 6.4618 | 6.5807 |
| (0, 0.167, 0.25) | 1.9705 | 2.1888 | 2.5891 | 6.3367 | 6.4162 | 6.6127 |
| (0.167, 0.333, −0.25) | 2.0016 | 2.1792 | 2.5888 | 6.2446 | 6.3973 | 6.5550 |
| (0.167, 0.167, 0.25) | 1.9892 | 2.1869 | 2.5885 | 6.2687 | 6.4082 | 6.5818 |
| (0.167, 0.5, 0.5) | 1.9117 | 2.2048 | 2.5881 | 6.2481 | 6.2874 | 6.4010 |
| (0, 0.333, −0.25) | 1.9754 | 2.1947 | 2.5879 | 6.2518 | 6.4238 | 6.6655 |
| (0.167, −0.333, −0.25) | 1.9987 | 2.1796 | 2.5876 | 6.2746 | 6.3723 | 6.4733 |
| (0.5, 0.333, 0) | 2.1071 | 2.1303 | 2.5873 | 5.8966 | 6.3371 | 6.6687 |
| (0.333, 0.333, −0.25) | 2.0376 | 2.1661 | 2.5872 | 6.0507 | 6.3659 | 6.5463 |
| (0.333, −0.333, −0.25) | 2.0385 | 2.1651 | 2.5871 | 6.0668 | 6.3990 | 6.4715 |
| (0.167, 0.5, −0.25) | 2.0017 | 2.1789 | 2.5869 | 6.2393 | 6.3749 | 6.5031 |
| (0.167, 0, 0) | 2.0791 | 2.1418 | 2.5867 | 6.2957 | 6.5036 | 6.6902 |
| (0.333, −0.333, 0) | 2.0897 | 2.1412 | 2.5863 | 5.9800 | 6.4693 | 6.6529 |
| (0, 0.333, 0.25) | 1.9720 | 2.1927 | 2.5862 | 6.2899 | 6.4307 | 6.5282 |
| (0.5, 0.333, 0.25) | 2.0530 | 2.1652 | 2.5858 | 6.0087 | 6.2888 | 6.4807 |
| (0, 0.5, 0.25) | 1.9743 | 2.1956 | 2.5857 | 6.2560 | 6.4027 | 6.5894 |
| (0.167, −0.167, 0) | 2.0780 | 2.1443 | 2.5856 | 6.2494 | 6.5394 | 6.6673 |
| (0.333, 0.333, 0.5) | 1.9763 | 2.1888 | 2.5855 | 6.1371 | 6.3386 | 6.3874 |
| (0.5, 0.333, −0.25) | 2.0420 | 2.1710 | 2.5854 | 5.9510 | 6.3290 | 6.5603 |
| (0.333, 0.333, 0) | 2.0953 | 2.1398 | 2.5853 | 6.0187 | 6.3311 | 6.7216 |
| (0.167, −0.333, 0.25) | 1.9838 | 2.1979 | 2.5848 | 6.2057 | 6.4424 | 6.5842 |
| (0.167, 0.167, 0) | 2.0775 | 2.1461 | 2.5847 | 6.3434 | 6.4008 | 6.6802 |
| (0.333, 0.5, −0.25) | 2.0406 | 2.1629 | 2.5846 | 6.0277 | 6.4470 | 6.4663 |
| (0.333, −0.333, 0.5) | 1.9719 | 2.1931 | 2.5845 | 6.1325 | 6.3084 | 6.4167 |
| (0.417, 0.417, −0.125) | 2.0860 | 2.1434 | 2.5845 | 5.9150 | 6.3636 | 6.6513 |
| (0.417, 0.417, 0) | 2.1045 | 2.1323 | 2.5841 | 5.9036 | 6.3493 | 6.7012 |
| (0.167, 0.333, 0.25) | 1.9837 | 2.1936 | 2.5839 | 6.2749 | 6.3572 | 6.5257 |
| (0.5, 0.417, −0.125) | 2.0803 | 2.1499 | 2.5839 | 5.8859 | 6.3549 | 6.6589 |
| (0.333, −0.333, 0.25) | 2.0150 | 2.1862 | 2.5838 | 6.0271 | 6.4256 | 6.5571 |
| (0.333, 0.333, 0.25) | 2.0251 | 2.1802 | 2.5837 | 6.1179 | 6.2681 | 6.5257 |
| (0.5, 0.333, 0.5) | 2.0040 | 2.1842 | 2.5837 | 6.0922 | 6.2698 | 6.3672 |
| (0.417, 0.5, 0) | 2.1023 | 2.1333 | 2.5833 | 5.8896 | 6.3793 | 6.6915 |
| (0.333, 0.5, 0) | 2.0911 | 2.1418 | 2.5830 | 5.9661 | 6.4340 | 6.6843 |
| (0.5, 0.5, 0.125) | 2.0837 | 2.1473 | 2.5830 | 5.8845 | 6.3589 | 6.6292 |
| (0.167, −0.333, 0) | 2.0754 | 2.1507 | 2.5827 | 6.2083 | 6.5473 | 6.6724 |
| (0, 0, 0) | 2.0702 | 2.1448 | 2.5826 | 6.4821 | 6.5236 | 6.6960 |
| (0.167, 0.5, 0.25) | 1.9822 | 2.1986 | 2.5822 | 6.2295 | 6.3907 | 6.5155 |
| (0.417, 0.5, 0.125) | 2.0720 | 2.1572 | 2.5821 | 5.9124 | 6.3662 | 6.6475 |
| (0.333, 0.5, 0.5) | 1.9741 | 2.1904 | 2.5820 | 6.1250 | 6.3147 | 6.3714 |
| (0.167, 0.333, 0) | 2.0753 | 2.1518 | 2.5818 | 6.2703 | 6.4351 | 6.6600 |
| (0.5, 0.5, 0.25) | 2.0487 | 2.1666 | 2.5818 | 5.9441 | 6.3501 | 6.4854 |
| (0, 0.167, 0) | 2.0700 | 2.1483 | 2.5817 | 6.4495 | 6.5062 | 6.6722 |
| (0.167, 0.5, 0) | 2.0743 | 2.1539 | 2.5810 | 6.2067 | 6.5223 | 6.6663 |
| (0.333, 0.5, 0.25) | 2.0176 | 2.1851 | 2.5804 | 6.0393 | 6.3732 | 6.4965 |
| (0, 0.333, 0) | 2.0693 | 2.1547 | 2.5802 | 6.3709 | 6.4907 | 6.7005 |
| (0.5, 0.5, 0.5) | 2.0063 | 2.1823 | 2.5802 | 6.0650 | 6.2750 | 6.3666 |
| (0, 0.5, 0) | 2.0689 | 2.1578 | 2.5796 | 6.3334 | 6.4878 | 6.7343 |

BoltzTraP2 returned 2.6000 eV for the valence band's top and 5.8629 eV for the conduction band's bottom. Their difference is a gap of 3.263 eV, against 3.259 eV in the run that relaxed the cell, which had rVV10 and other settings. A semilocal gap is too narrow, and a hybrid functional widens it by mixing in exact exchange. In separate runs in our DFT code, the dielectric-dependent hybrid of r²SCAN made this state's gap 2.327 eV wider than r²SCAN did, so for transport the two sides were moved that much further apart. That matters only for carriers that heat excites across it, and leaves the masses as they are.

A series can swing between its points, so 40 further k-points beside the edges were calculated and kept out of the fit:

| k | V1 calculated | V1 fitted | C1 calculated | C1 fitted |
| --- | --- | --- | --- | --- |
| (−0.012, −0.007, −0.493) | 2.6000 | 2.6000 | 6.2251 | 6.2252 |
| (−0.009, 0.019, 0.461) | 2.5997 | 2.5997 | 6.2290 | 6.2296 |
| (0.032, −0.047, 0.476) | 2.5996 | 2.5995 | 6.2248 | 6.2248 |
| (0.059, 0.038, 0.398) | 2.5977 | 2.5975 | 6.2493 | 6.2477 |
| (−0.012, 0.159, −0.493) | 2.5981 | 2.5981 | 6.2223 | 6.2224 |
| (−0.009, 0.185, 0.461) | 2.5971 | 2.5971 | 6.2318 | 6.2298 |
| (0.032, 0.12, 0.476) | 2.5987 | 2.5986 | 6.2291 | 6.2292 |
| (0.059, 0.205, 0.398) | 2.5946 | 2.5945 | 6.2482 | 6.2452 |
| (0.155, −0.007, −0.493) | 2.5975 | 2.5975 | 6.2263 | 6.2270 |
| (0.158, 0.019, 0.461) | 2.5972 | 2.5971 | 6.2267 | 6.2254 |
| (0.199, −0.047, 0.476) | 2.5959 | 2.5959 | 6.2142 | 6.2131 |
| (0.226, 0.038, 0.398) | 2.5947 | 2.5947 | 6.2084 | 6.2068 |
| (0.322, 0.493, 0.007) | 2.5828 | 2.5828 | 5.9816 | 5.9819 |
| (0.325, −0.481, −0.039) | 2.5835 | 2.5836 | 5.9759 | 5.9772 |
| (0.365, 0.453, −0.024) | 2.5835 | 2.5835 | 5.9383 | 5.9375 |
| (0.392, −0.462, −0.102) | 2.5842 | 2.5842 | 5.9206 | 5.9185 |
| (0.488, −0.007, 0.007) | 2.5985 | 2.5986 | 6.0190 | 6.0189 |
| (0.491, 0.019, −0.039) | 2.5985 | 2.5985 | 6.0196 | 6.0196 |
| (−0.468, −0.047, −0.024) | 2.5981 | 2.5981 | 6.0234 | 6.0243 |
| (−0.441, 0.038, −0.102) | 2.5974 | 2.5973 | 6.0247 | 6.0247 |
| (0.488, −0.007, 0.257) | 2.5964 | 2.5964 | 6.0762 | 6.0769 |
| (0.491, 0.019, 0.211) | 2.5970 | 2.5970 | 6.0671 | 6.0683 |
| (−0.468, −0.047, 0.226) | 2.5966 | 2.5966 | 6.0640 | 6.0649 |
| (−0.441, 0.038, 0.148) | 2.5974 | 2.5974 | 6.0632 | 6.0660 |
| (0.488, 0.326, 0.007) | 2.5876 | 2.5876 | 5.9025 | 5.9031 |
| (0.491, 0.352, −0.039) | 2.5865 | 2.5864 | 5.8889 | 5.8887 |
| (−0.468, 0.286, −0.024) | 2.5894 | 2.5893 | 5.9125 | 5.9104 |
| (−0.441, 0.371, −0.102) | 2.5851 | 2.5850 | 5.8972 | 5.8951 |
| (0.488, 0.326, −0.243) | 2.5859 | 2.5859 | 5.9507 | 5.9504 |
| (0.491, 0.352, −0.289) | 2.5843 | 2.5844 | 5.9689 | 5.9715 |
| (−0.468, 0.286, −0.274) | 2.5868 | 2.5868 | 5.9758 | 5.9773 |
| (−0.441, 0.371, −0.352) | 2.5824 | 2.5824 | 6.0107 | 6.0170 |
| (0.488, 0.493, 0.007) | 2.5835 | 2.5835 | 5.8635 | 5.8636 |
| (0.491, −0.481, −0.039) | 2.5835 | 2.5835 | 5.8660 | 5.8660 |
| (−0.468, 0.453, −0.024) | 2.5837 | 2.5837 | 5.8685 | 5.8684 |
| (−0.441, −0.462, −0.102) | 2.5828 | 2.5828 | 5.8981 | 5.8989 |
| (0.488, 0.493, 0.257) | 2.5816 | 2.5816 | 5.9509 | 5.9515 |
| (0.491, −0.481, 0.211) | 2.5821 | 2.5821 | 5.9203 | 5.9200 |
| (−0.468, 0.453, 0.226) | 2.5830 | 2.5829 | 5.9417 | 5.9395 |
| (−0.441, −0.462, 0.148) | 2.5836 | 2.5836 | 5.9035 | 5.9026 |

Over all the bands, weighted by how near each level is to its edge, the root mean square miss is 0.8 meV. The series doesn't overshoot the calculated edges.

### Valleys and band edges

A valley is a minimum of a band's distance from the gap. Minima with a barrier of under 15 meV between them count as one valley, which is placed at a point of symmetry if it holds one, and its depth is that of its lowest point. These lie within 0.3 eV of their edge. Copies are those that symmetry makes, less any that are joined in that way, and more copies or bands hold more carriers at the same energy.

| Carriers | k | Depth (eV) | Copies | Bands |
| --- | --- | --- | --- | --- |
| holes | (0, 0, 0.5) | 0.000 | 1 | 1 |
| electrons | (0.5, 0.5, 0) | 0.000 | 1 | 1 |

The highest valence band is 0.02 eV wide among the calculated points, and the lowest conduction band 0.62 eV.

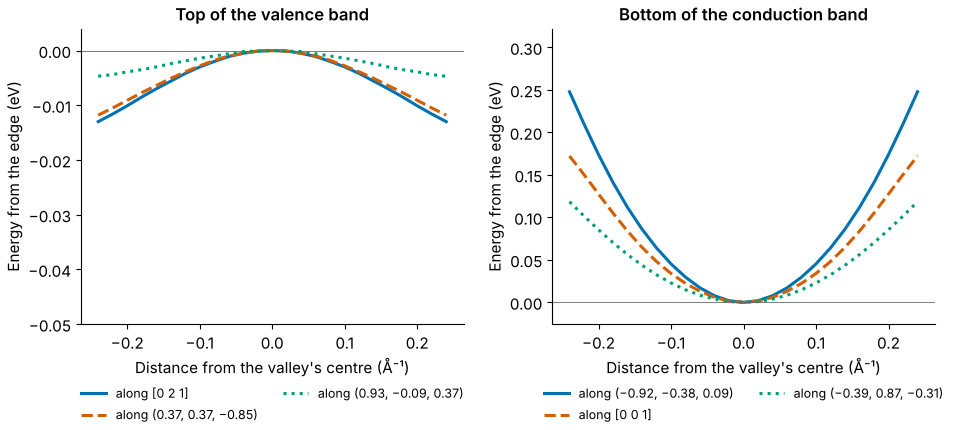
The interpolated bands of Mg5Zn8Sn5O4F28 (F3) near each edge, in r²SCAN, along the three principal axes of that side's conductivity. Thick lines are the band at the edge, and thin ones any of the next three that come into view. The two panels have their own scales.

The band at the holes' edge, in eV from that edge, through k = (0, 0, 0.5):

| Distance (Å⁻¹) | Along [0 2 1] | Along (0.37, 0.37, −0.85) | Along (0.93, −0.09, 0.37) |
| --- | --- | --- | --- |
| −0.24 | −0.0130 | −0.0118 | −0.0047 |
| −0.22 | −0.0116 | −0.0105 | −0.0044 |
| −0.20 | −0.0101 | −0.0091 | −0.0039 |
| −0.18 | −0.0085 | −0.0077 | −0.0035 |
| −0.16 | −0.0070 | −0.0064 | −0.0030 |
| −0.14 | −0.0056 | −0.0051 | −0.0024 |
| −0.12 | −0.0042 | −0.0039 | −0.0019 |
| −0.10 | −0.0030 | −0.0028 | −0.0014 |
| −0.08 | −0.0020 | −0.0018 | −0.0010 |
| −0.06 | −0.0011 | −0.0010 | −0.0006 |
| −0.04 | −0.0005 | −0.0005 | −0.0002 |
| −0.02 | −0.0001 | −0.0001 | −0.0001 |
| 0.00 | 0.0000 | 0.0000 | 0.0000 |
| 0.02 | −0.0001 | −0.0001 | −0.0001 |
| 0.04 | −0.0005 | −0.0005 | −0.0002 |
| 0.06 | −0.0011 | −0.0010 | −0.0006 |
| 0.08 | −0.0020 | −0.0018 | −0.0010 |
| 0.10 | −0.0030 | −0.0028 | −0.0014 |
| 0.12 | −0.0042 | −0.0039 | −0.0019 |
| 0.14 | −0.0056 | −0.0051 | −0.0024 |
| 0.16 | −0.0070 | −0.0064 | −0.0030 |
| 0.18 | −0.0085 | −0.0077 | −0.0035 |
| 0.20 | −0.0101 | −0.0091 | −0.0039 |
| 0.22 | −0.0116 | −0.0105 | −0.0044 |
| 0.24 | −0.0130 | −0.0118 | −0.0047 |

Its rise is its mean move away from the gap at ±0.04 Å⁻¹, and a parabola has m/mₑ = 3.81 eV Å² × k² over that rise. These masses are the fitted series' at this one point, and the next section's average over all the warm carriers. A rise that is smaller than the fit's miss of 0.8 meV gives only a rough one.

| Along | Rise (meV) | Mass (mₑ) |
| --- | --- | --- |
| [0 2 1] | 0.50 | 12 |
| (0.37, 0.37, −0.85) | 0.50 | 12 |
| (0.93, −0.09, 0.37) | 0.20 | flat |

The band at the electrons' edge, in eV from that edge, through k = (0.5, 0.5, 0):

| Distance (Å⁻¹) | Along (−0.92, −0.38, 0.09) | Along [0 0 1] | Along (−0.39, 0.87, −0.31) |
| --- | --- | --- | --- |
| −0.24 | 0.2477 | 0.1721 | 0.1183 |
| −0.22 | 0.2098 | 0.1502 | 0.1014 |
| −0.20 | 0.1738 | 0.1274 | 0.0853 |
| −0.18 | 0.1409 | 0.1049 | 0.0701 |
| −0.16 | 0.1116 | 0.0837 | 0.0561 |
| −0.14 | 0.0860 | 0.0646 | 0.0435 |
| −0.12 | 0.0639 | 0.0479 | 0.0323 |
| −0.10 | 0.0451 | 0.0338 | 0.0227 |
| −0.08 | 0.0295 | 0.0222 | 0.0146 |
| −0.06 | 0.0169 | 0.0128 | 0.0082 |
| −0.04 | 0.0076 | 0.0057 | 0.0036 |
| −0.02 | 0.0018 | 0.0013 | 0.0007 |
| 0.00 | −0.0002 | −0.0002 | −0.0002 |
| 0.02 | 0.0018 | 0.0013 | 0.0007 |
| 0.04 | 0.0076 | 0.0057 | 0.0036 |
| 0.06 | 0.0169 | 0.0128 | 0.0082 |
| 0.08 | 0.0295 | 0.0222 | 0.0146 |
| 0.10 | 0.0451 | 0.0338 | 0.0227 |
| 0.12 | 0.0639 | 0.0479 | 0.0323 |
| 0.14 | 0.0860 | 0.0646 | 0.0435 |
| 0.16 | 0.1116 | 0.0837 | 0.0561 |
| 0.18 | 0.1409 | 0.1049 | 0.0701 |
| 0.20 | 0.1738 | 0.1274 | 0.0853 |
| 0.22 | 0.2098 | 0.1502 | 0.1014 |
| 0.24 | 0.2477 | 0.1721 | 0.1183 |

Its rises and masses are found in the same way.

| Along | Rise (meV) | Mass (mₑ) |
| --- | --- | --- |
| (−0.92, −0.38, 0.09) | 7.80 | 0.78 |
| [0 0 1] | 5.90 | 1.0 |
| (−0.39, 0.87, −0.31) | 3.80 | 1.6 |

### Effective masses

The mass that counts for conduction averages over every valley and band that the carriers occupy. With one time τ between collisions, σ = ne²τ/m, so the calculated σ/τ and n give the tensor 1/m without any knowledge of τ.

For holes at 300 K, BoltzTraP2 returned these densities and conductivities, with σ/τ in 10¹⁶ S/(m s):

| Fermi level into the band (eV) | Holes per cm³ | xx | xy | xz | yy | yz | zz |
| --- | --- | --- | --- | --- | --- | --- | --- |
| −0.310 | 1.29×10¹⁶ | 0.0001 | 0.0000 | 0.0000 | 0.0003 | 0.0000 | 0.0002 |
| −0.290 | 2.80×10¹⁶ | 0.0001 | 0.0000 | −0.0001 | 0.0006 | 0.0001 | 0.0003 |
| −0.270 | 6.07×10¹⁶ | 0.0003 | 0.0000 | −0.0002 | 0.0013 | 0.0002 | 0.0008 |
| −0.250 | 1.32×10¹⁷ | 0.0007 | 0.0000 | −0.0004 | 0.0027 | 0.0005 | 0.0016 |
| −0.230 | 2.85×10¹⁷ | 0.0015 | 0.0000 | −0.0009 | 0.0059 | 0.0011 | 0.0035 |
| −0.210 | 6.18×10¹⁷ | 0.0031 | 0.0001 | −0.0019 | 0.0129 | 0.0024 | 0.0077 |
| −0.190 | 1.34×10¹⁸ | 0.0068 | 0.0002 | −0.0040 | 0.0279 | 0.0052 | 0.0166 |
| −0.170 | 2.90×10¹⁸ | 0.0147 | 0.0004 | −0.0087 | 0.0604 | 0.0112 | 0.0359 |
| −0.150 | 6.28×10¹⁸ | 0.0319 | 0.0008 | −0.0189 | 0.1306 | 0.0241 | 0.0777 |
| −0.130 | 1.36×10¹⁹ | 0.0688 | 0.0017 | −0.0407 | 0.2819 | 0.0521 | 0.1677 |
| −0.110 | 2.93×10¹⁹ | 0.1476 | 0.0036 | −0.0874 | 0.6048 | 0.1117 | 0.3598 |
| −0.090 | 6.28×10¹⁹ | 0.3130 | 0.0077 | −0.1855 | 1.2826 | 0.2370 | 0.7630 |

Between those rows, the 1.0×10¹⁷ holes per cm³ of a net doping of 10¹⁷ have this σ/τ, in the same unit:

```
    0.000509     0.000013    -0.000301
    0.000013     0.002084     0.000385
   -0.000301     0.000385     0.001239
```

Dividing by ne²/mₑ = 0.2818, also in that unit, gives 1/m in 1/mₑ:

```
    0.00180     0.00004    -0.00107
    0.00004     0.00739     0.00137
   -0.00107     0.00137     0.00440
```

Its principal masses are over 30 along [0 2 1], over 30 along (−0.37, −0.37, 0.85) and over 30 along (0.93, −0.09, 0.37). The conductivity mass of grains side by side is their harmonic mean, 221 mₑ, which says only that the band is flat and its carriers are localised. The Fermi level lies 0.257 eV from the edge, inside the gap, where one parabolic band of free electrons would hold 1.20×10¹⁵ per cm³. The density-of-states mass is therefore (1.00×10¹⁷/1.20×10¹⁵)^(2/3) = 19.0 mₑ.

With four different tenths of the k-points left out of the fit, though never the two at the edges, the conductivity mass is 222.3, 222.2, 221.3 and 221.4. Its largest change, 1.7 mₑ, is taken as the error from the sampling.

For electrons at 300 K, BoltzTraP2 returned these densities and conductivities, with σ/τ in 10¹⁶ S/(m s):

| Fermi level into the band (eV) | Electrons per cm³ | xx | xy | xz | yy | yz | zz |
| --- | --- | --- | --- | --- | --- | --- | --- |
| −0.200 | 1.42×10¹⁶ | 0.0425 | 0.0083 | −0.0024 | 0.0265 | 0.0025 | 0.0321 |
| −0.180 | 3.07×10¹⁶ | 0.0921 | 0.0180 | −0.0051 | 0.0575 | 0.0054 | 0.0695 |
| −0.160 | 6.66×10¹⁶ | 0.1995 | 0.0391 | −0.0111 | 0.1247 | 0.0117 | 0.1505 |
| −0.140 | 1.44×10¹⁷ | 0.4322 | 0.0847 | −0.0241 | 0.2700 | 0.0254 | 0.3260 |
| −0.120 | 3.12×10¹⁷ | 0.9351 | 0.1832 | −0.0522 | 0.5841 | 0.0550 | 0.7054 |
| −0.100 | 6.74×10¹⁷ | 2.0191 | 0.3955 | −0.1126 | 1.2610 | 0.1188 | 1.5229 |
| −0.080 | 1.45×10¹⁸ | 4.3406 | 0.8499 | −0.2419 | 2.7097 | 0.2555 | 3.2732 |
| −0.060 | 3.09×10¹⁸ | 9.2457 | 1.8085 | −0.5141 | 5.7669 | 0.5443 | 6.9691 |
| −0.040 | 6.46×10¹⁸ | 19.3356 | 3.7743 | −1.0706 | 12.0394 | 1.1390 | 14.5613 |
| −0.020 | 1.31×10¹⁹ | 39.0895 | 7.5992 | −2.1463 | 24.2557 | 2.3071 | 29.3853 |
| 0.000 | 2.51×10¹⁹ | 74.8051 | 14.4357 | −4.0436 | 46.1249 | 4.4413 | 56.0491 |
| +0.020 | 4.48×10¹⁹ | 132.9030 | 25.3412 | −6.9930 | 81.0787 | 8.0104 | 99.0144 |
| +0.040 | 7.37×10¹⁹ | 217.3810 | 40.7283 | −10.9593 | 130.4560 | 13.4999 | 160.4620 |

Between those rows, the 1.0×10¹⁷ electrons per cm³ of a net doping of 10¹⁷ have this σ/τ, in the same unit:

```
    0.2996     0.0587    -0.0167
    0.0587     0.1871     0.0176
   -0.0167     0.0176     0.2260
```

Dividing by ne²/mₑ = 0.2818, also in that unit, gives 1/m in 1/mₑ:

```
    1.063     0.208    -0.059
    0.208     0.664     0.063
   -0.059     0.063     0.802
```

Its principal masses are 0.87 along (0.92, 0.38, −0.09), 1.2 along [0 0 1] and 1.8 along (−0.39, 0.87, −0.31). The conductivity mass of grains side by side is their harmonic mean, 1.19 mₑ. The Fermi level lies 0.149 eV from the edge, inside the gap, where one parabolic band of free electrons would hold 7.72×10¹⁶ per cm³. The density-of-states mass is therefore (1.00×10¹⁷/7.72×10¹⁶)^(2/3) = 1.19 mₑ.

With four different tenths of the k-points left out of the fit, though never the two at the edges, the conductivity mass is 1.185, 1.186, 1.179 and 1.183. Its largest change, 0.0069 mₑ, is taken as the error from the sampling. BoltzTraP2's four fits and sums, for both carriers, took 7 s on 4 CPUs (AMD EPYC).

Hotter carriers reach further from the edge, where a band is no longer a parabola and other valleys begin:

| Carriers | T (K) | Lightest | Middle | Heaviest | Conductivity mass | Density-of-states mass |
| --- | --- | --- | --- | --- | --- | --- |
| holes | 300 | over 30 | over 30 | over 30 | over 30 | 19.0 |
| holes | 600 | over 30 | over 30 | over 30 | over 30 | 10.9 |
| holes | 900 | over 30 | over 30 | over 30 | over 30 | 7.68 |
| electrons | 300 | 0.866 | 1.21 | 1.82 | 1.19 | 1.19 |
| electrons | 600 | 0.981 | 1.50 | 2.28 | 1.41 | 1.27 |
| electrons | 900 | 1.20 | 2.04 | 3.10 | 1.82 | 1.38 |

### The undoped crystal

A band holds carriers as N = 2(m kT/2πħ²)^(3/2) levels at its edge would, with m the density-of-states mass above. Heat then excites nᵢ = √(N_c N_v) exp(−E_g/2kT) of each kind. The gap is 3.263 + 2.327 = 5.590 eV, with the correction from the dielectric-dependent hybrid of r²SCAN, and is kept at its value for atoms at rest. Hybrids differ in how much exact exchange they mix in, and so in the gap. In the calculation of this polymorph's optics, HSE06 widens it by 3.961 − 3.257 = 0.704 eV. That would multiply nᵢ at 300 K by exp((2.327 − 0.704) eV/2kT), which is about 4.3×10¹³, and shows how uncertain nᵢ is.

| T (K) | N_c (per cm³) | N_v (per cm³) | E_g/2kT | nᵢ (per cm³) | Fermi level above the valence top (eV) |
| --- | --- | --- | --- | --- | --- |
| 300 | 3.25×10¹⁹ | 2.08×10²¹ | 108.11 | 2.90×10⁻²⁷ | 2.849 |
| 600 | 1.02×10²⁰ | 2.57×10²¹ | 54.06 | 0.00171 | 2.878 |
| 900 | 2.11×10²⁰ | 2.78×10²¹ | 36.04 | 1.71×10⁵ | 2.895 |

### The Hall effect

With one kind of carrier alone, a Hall measurement gives n/r in place of the carriers' density n. With one time between collisions, the factor r is 1 for a single parabolic band, and departs from it where bands are warped or where light and heavy carriers conduct together. The sums were taken on a mesh of 75×55×49. For each carrier, S is the sum of v²(−∂f/∂E) along an axis, in 1/mₑ, and A is that of the slopes times the band's curvature in the plane of two axes, in 1/mₑ². For a field along axis 3, r₃ = A₁₂/(S₁S₂), and likewise for the others. None is given where the carriers would have to move along an axis with a mass over 3, since they would hop. A time that changes with energy would raise r. The fit and these sums took 4 s on 16 CPUs (AMD EPYC).

For electrons, axes 1, 2 and 3 lie along (−0.92, −0.38, 0.09), [0 0 1] and (−0.39, 0.87, −0.31).

| T (K) | Per cm³ | S₁ | S₂ | S₃ | A₂₃ | A₁₃ | A₁₂ | r₁ | r₂ | r₃ |
| --- | --- | --- | --- | --- | --- | --- | --- | --- | --- | --- |
| 300 | 10¹⁷ | 1.155 | 0.8253 | 0.5490 | 0.4488 | 0.6293 | 0.9534 | 0.99 | 0.99 | 1.00 |
| 300 | 10¹⁹ | 1.150 | 0.8211 | 0.5460 | 0.4436 | 0.6230 | 0.9451 | 0.99 | 0.99 | 1.00 |
| 300 | 10²⁰ | 1.116 | 0.7866 | 0.5162 | 0.3977 | 0.5676 | 0.8786 | 0.98 | 0.99 | 1.00 |
| 600 | 10¹⁷ | 1.013 | 0.6679 | 0.4446 | 0.3081 | 0.4573 | 0.7169 | 1.04 | 1.02 | 1.06 |
| 600 | 10¹⁹ | 1.009 | 0.6630 | 0.4413 | 0.3037 | 0.4520 | 0.7096 | 1.04 | 1.02 | 1.06 |
| 600 | 10²⁰ | 0.9685 | 0.6178 | 0.4120 | 0.2651 | 0.4047 | 0.6436 | 1.04 | 1.03 | 1.08 |
| 900 | 10¹⁷ | 0.8181 | 0.4907 | 0.3370 | 0.1913 | 0.3033 | 0.4781 | 1.16 | 1.13 | 1.19 |
| 900 | 10¹⁹ | 0.8142 | 0.4870 | 0.3347 | 0.1887 | 0.3000 | 0.4730 | 1.16 | 1.13 | 1.19 |
| 900 | 10²⁰ | 0.7800 | 0.4542 | 0.3148 | 0.1663 | 0.2709 | 0.4286 | 1.16 | 1.14 | 1.21 |

### Limits

A mass's error bar is its largest change when a tenth of the k-points is left out of the fit. That covers the sampling alone, and not the functional or the model. Spin–orbit coupling is left out of F3-1, though heavy elements make up much of a band edge in the run that relaxed the cell, so that side's mass is uncertain. No Boltzmann mobility is given for holes. The holes' conductivity mass is over 3 electron masses, so they would go only about an atomic spacing between collisions, and band transport doesn't describe them. No Boltzmann mobility is given for electrons. It would need the static permittivity and the elastic constants of this cell from DFT. Whether the crystal can be doped is a question for its defects.
